# Simulated properties of VCo5F20, polymorph S5

The nominal charges in VCo5F20 are V +5, Co +3 and F -1. A structure search gave the polymorphs and their orderings their names. “The learned potential” is the interatomic potential of that search. Our DFT code, like VASP, is a plane-wave DFT code. r²SCAN+EpsX is a hybrid whose share of exact exchange is set by the crystal's calculated ε∞. These logs supplement a report on the compound, whose other calculations supply the inputs that aren't derived here.

S5, an ordered state, as relaxed in r²SCAN+rVV10 with no U, in fractional coordinates:
P1; a 5.290, b 9.603, c 13.772, α 100.5, β 98.6, γ 90.0
V 0.621 0.313 0.849
V 0.128 0.811 0.851
Co 0.555 0.563 0.353
Co 0.929 0.251 0.096
Co 0.842 0.872 0.554
Co 0.062 0.321 0.366
Co 0.431 0.000 0.097
Co 0.562 0.071 0.366
Co 0.934 0.749 0.088
Co 0.344 0.616 0.555
Co 0.056 0.821 0.353
Co 0.433 0.498 0.087
F 0.266 0.169 0.403
F 0.863 0.478 0.327
F 0.154 0.438 0.490
F 0.103 0.088 0.063
F 0.258 0.357 0.125
F 0.504 0.150 0.863
F 0.369 0.341 0.764
F 0.390 0.894 0.962
F 0.459 0.102 0.234
F 0.529 0.795 0.578
F 0.766 0.243 0.404
F 0.945 0.982 0.665
F 0.357 0.391 0.319
F 0.758 0.417 0.132
F 0.602 0.146 0.062
F 0.825 0.248 0.768
F 0.885 0.288 0.961
F 0.002 0.979 0.867
F 0.958 0.222 0.233
F 0.029 0.706 0.577
F 0.257 0.664 0.405
F 0.857 0.976 0.319
F 0.121 0.918 0.485
F 0.103 0.583 0.054
F 0.259 0.853 0.132
F 0.879 0.734 0.765
F 0.330 0.840 0.771
F 0.747 0.485 0.874
F 0.452 0.606 0.228
F 0.652 0.018 0.490
F 0.757 0.748 0.405
F 0.621 0.535 0.485
F 0.364 0.894 0.326
F 0.759 0.910 0.126
F 0.603 0.645 0.054
F 0.257 0.653 0.875
F 0.925 0.788 0.956
F 0.421 0.387 0.956
F 0.952 0.713 0.228
F 0.438 0.565 0.668
V has 6 F at 1.70–1.98 Å; Co has 5 or 6 F at 1.72–2.03 Å.
By those neighbours, no two V share an anion; the Co polyhedra share corners with one another and form sheets. All the bonds between cations and anions together form sheets.

A calculation below may use another cell or other axes, or relax the structure again.

## Magnetism of VCo5F20, polymorph S5

These runs look for the magnetic ground state. They fix a Hubbard U, try several fillings of the open shells, and go on to compare spin orders where there are any to compare.

Starting structure, polymorph S5, as r²SCAN+rVV10 relaxed it
atoms  volume (Å³ an atom)
52     13.074

Our DFT code, linear response in r²SCAN+U, polymorph S5, in a first state, with U in = Co 4.0 eV, cell repeated 1×1×1
Crystal: 52 atoms, lattice volume = 679.838 Å³
Co (atom 42 and its equivalents): n₀ = 6.6425, χ₀ = -0.1677 eV⁻¹, χ = -0.0940 eV⁻¹, U = 4.674 eV
Co (atom 43 and its equivalents): n₀ = 6.6136, χ₀ = -0.1614 eV⁻¹, χ = -0.0923 eV⁻¹, U = 4.631 eV
Co (atom 44 and its equivalents): n₀ = 6.6941, χ₀ = -0.1855 eV⁻¹, χ = -0.0941 eV⁻¹, U = 5.238 eV
Co (atom 45 and its equivalents): n₀ = 6.6173, χ₀ = -0.1659 eV⁻¹, χ = -0.0939 eV⁻¹, U = 4.624 eV
Co (atom 46 and its equivalents): n₀ = 6.6134, χ₀ = -0.1611 eV⁻¹, χ = -0.0923 eV⁻¹, U = 4.628 eV
Co (atom 47 and its equivalents): n₀ = 6.6175, χ₀ = -0.1661 eV⁻¹, χ = -0.0939 eV⁻¹, U = 4.624 eV
Co (atom 48 and its equivalents): n₀ = 6.6181, χ₀ = -0.1650 eV⁻¹, χ = -0.0932 eV⁻¹, U = 4.670 eV
Co (atom 49 and its equivalents): n₀ = 6.6951, χ₀ = -0.1866 eV⁻¹, χ = -0.0943 eV⁻¹, U = 5.242 eV
(the other sites' lines are left out, though they count in each element's mean)

Our DFT code, linear response in r²SCAN+U, polymorph S5, in the lowest state of the search below, with U in = Co 4.77 eV, cell repeated 1×1×1
Crystal: 52 atoms, lattice volume = 679.838 Å³
Co (atom 42 and its equivalents): n₀ = 6.6206, χ₀ = -0.1586 eV⁻¹, χ = -0.0915 eV⁻¹, U = 4.620 eV
Co (atom 43 and its equivalents): n₀ = 6.5913, χ₀ = -0.1523 eV⁻¹, χ = -0.0898 eV⁻¹, U = 4.572 eV
Co (atom 44 and its equivalents): n₀ = 6.6723, χ₀ = -0.1770 eV⁻¹, χ = -0.0920 eV⁻¹, U = 5.218 eV
Co (atom 45 and its equivalents): n₀ = 6.5939, χ₀ = -0.1562 eV⁻¹, χ = -0.0912 eV⁻¹, U = 4.557 eV
Co (atom 46 and its equivalents): n₀ = 6.5911, χ₀ = -0.1520 eV⁻¹, χ = -0.0897 eV⁻¹, U = 4.569 eV
Co (atom 47 and its equivalents): n₀ = 6.5942, χ₀ = -0.1565 eV⁻¹, χ = -0.0913 eV⁻¹, U = 4.557 eV
Co (atom 48 and its equivalents): n₀ = 6.5955, χ₀ = -0.1556 eV⁻¹, χ = -0.0906 eV⁻¹, U = 4.612 eV
Co (atom 49 and its equivalents): n₀ = 6.6731, χ₀ = -0.1811 eV⁻¹, χ = -0.0925 eV⁻¹, U = 5.288 eV
(the other sites' lines are left out, though they count in each element's mean)

U by element, polymorph S5. The U used comes from the state before the last search, as the mean over that element's sites, and the last column is how far it moves when recalculated in that search's lowest state
element  U used (eV)  from             change (eV)
Co       4.77         linear response  -0.05

Occupation-matrix control in r²SCAN+U, polymorph S5, Co with 6 electrons: 8 of 9 starts converged (the shell has 5 high-spin fillings), and the lowest 8 are listed
start                         above lowest (eV an ion)  gap (eV)  moments (μB)
↑ z2 xz yz x2-y2 xy, ↓ yz     0.0000                    1.84      F |m| 0.00 to 0.31 Co |m| 3.02 to 3.22
↑ z2 xz yz x2-y2 xy, ↓ xy     0.0000                    1.83      F |m| 0.00 to 0.31 Co |m| 3.02 to 3.22
↑ z2 xz yz x2-y2 xy, ↓ xz     0.0000                    1.84      F |m| 0.00 to 0.31 Co |m| 3.02 to 3.22
↑ z2 xz yz x2-y2 xy, ↓ x2-y2  0.0000                    1.83      F |m| 0.00 to 0.31 Co |m| 3.02 to 3.22
↑ z2 xz yz x2-y2 xy, ↓ z2     0.1843                    0.79      F |m| 0.00 to 0.31 Co |m| 1.93 to 3.22
↑ xz yz x2-y2 xy, ↓ xz yz     0.6858                    0.20      F |m| 0.00 to 0.17 Co |m| 1.86 to 1.98
↑ xz yz x2-y2 xy, ↓ yz xy     0.6966                    0.13      F |m| 0.00 to 0.16 Co |m| 1.85 to 1.97
↑ xz yz xy, ↓ xz yz xy        1.0612                    1.58      Co |m| 0.00 to 0.00

Our DFT code, U-ramping in r²SCAN+U, polymorph S5 (some columns)
ramp step   1: up U = 0.0000 eV  F+E_penalty+E_count = -89541.67157474 eV  (n_scf = 76, accepted)
ramp step   2: up U = 0.2500 eV  F+E_penalty+E_count = -89540.78886182 eV  (n_scf = 52, accepted)
ramp step   3: up U = 0.5000 eV  F+E_penalty+E_count = -89539.92593279 eV  (n_scf = 53, accepted)
ramp step   4: up U = 1.0000 eV  F+E_penalty+E_count = -89538.25138426 eV  (n_scf = 52, accepted)
ramp step   5: up U = 1.5000 eV  F+E_penalty+E_count = -89536.62581759 eV  (n_scf = 47, accepted)
ramp step   6: up U = 2.2500 eV  F+E_penalty+E_count = -89534.25557998 eV  (n_scf = 51, accepted)
ramp step   7: up U = 3.0000 eV  F+E_penalty+E_count = -89531.95944101 eV  (n_scf = 54, accepted)
ramp step   8: up U = 3.7500 eV  F+E_penalty+E_count = -89529.73321194 eV  (n_scf = 55, accepted)
ramp step   9: up U = 4.5000 eV  F+E_penalty+E_count = -89527.57481315 eV  (n_scf = 57, accepted)
ramp step  10: up U = 4.7700 eV  F+E_penalty+E_count = -89526.81416757 eV  (n_scf = 47, accepted)

The routes to the ground state at that U, polymorph S5. Each is named for its start, which the run is free to leave. The fillings tried have the nominal charge's count of electrons, or one within an electron of it. Where none of them beat the state that the search began with, an element's lowest filling is that state's
route                          E (eV)        gap (eV)  moments (μB)
lowest of all                  -89528.68272  2.635     F |m| 0.00 to 0.30 Co |m| 3.01 to 3.19
each element's lowest filling  -89528.00746  1.835     F |m| 0.00 to 0.31 Co |m| 3.02 to 3.22
Our code's search              -89528.68272  2.635     F |m| 0.00 to 0.30 Co |m| 3.01 to 3.19
U-ramping                      -89526.81417  1.163     F |m| 0.00 to 0.30 Co |m| 1.92 to 3.21

Unlike fillings after relaxation of the cell and atoms in r²SCAN+U+D4, polymorph S5. The spin orders are calculated on filling 1
state      atoms  volume (Å³ an atom)  space group  E (eV)        gap (eV)  moments (μB)
filling 1  52     13.439               P1           -89530.38376  2.048     F |m| 0.00 to 0.31 Co |m| 3.02 to 3.21
filling 2  52     13.217               P1           -89524.3066   0.623     F |m| 0.00 to 0.18 Co |m| 1.88 to 1.92
filling 3  52     13.342               P1           -89528.72853  1.377     F |m| 0.00 to 0.31 Co |m| 1.90 to 3.20

The same in HSE06+D4, polymorph S5
state      E (eV)        gap (eV)  moments (μB)
filling 1  -89398.26808  2.759     F |m| 0.00 to 0.33 Co |m| 0.01 to 3.21
filling 3  -89397.76966  2.877     F |m| 0.00 to 0.33 Co |m| 0.02 to 3.21
filling 2  -89392.95305  1.944     F |m| 0.00 to 0.10 Co |m| 1.75 to 1.77

The primitive cell to which the supercells and wavevectors below refer, and its spins, polymorph S5
a =   5.3356  -0.0001   0.0181  (Å; length 5.336)
b =   0.0016   9.6719  -0.0007  (Å; length 9.672)
c =   2.0930   2.5061  13.5491  (Å; length 13.937)
element  fractional position   moment (μB)
Co       0.4428 0.4374 0.3530  +3.18
Co       0.0694 0.7485 0.0961  +3.20
Co       0.1598 0.1294 0.5520  +3.03
Co       0.9371 0.6793 0.3643  +3.21
Co       0.5685 0.9999 0.0971  +3.20
Co       0.4369 0.9305 0.3646  +3.21
Co       0.0648 0.2514 0.0885  +3.21
Co       0.6578 0.3844 0.5535  +3.02
Co       0.9420 0.1787 0.3528  +3.18
Co       0.5651 0.5016 0.0888  +3.21

Collinear spin orders in r²SCAN+U, polymorph S5: the lowest 14 of 32, each against parallel spins in its own supercell (rows of the matrix on the primitive cell)
supercell    spins                 above parallel (meV a primitive cell)  gap (eV)
100/010/001  uuddduuudd            -750.087                               2.92
100/010/001  uuudduuddd            -695.211                               2.90
100/010/001  uddduududu            -629.810                               2.90
100/010/001  uuuudduddd            -602.952                               2.92
100/010/001  ududuudddu            -573.262                               2.87
100/010/001  uudddududu            -553.795                               2.69
100/010/001  uddduuuudd            -537.032                               2.70
100/010/001  uduuududdd            -527.016                               2.69
100/010/001  udduuddudu            -524.672                               2.87
100/010/001  uududduudd            -507.940                               2.88
100/010/001  uuuddudddu            -498.372                               2.68
200/010/001  dudududdduuddddduuud  -455.006                               2.52
100/010/001  uuududduud            -454.856                               2.58
100/010/001  ududuuuddu            -449.079                               2.50

The order that is called the lowest from here on, polymorph S5
uuddduuudd in 100/010/001

Heisenberg fit, E = −Σ J s·s′ over pairs of unit spins within 8.25 Å, polymorph S5: 32 orders, rms energy 445.044 meV, rms miss of an order that is left out 21.587 meV
pair   distance (Å)  pairs a cell  J (meV)         error (meV)
Co–Co  3.13–3.14     2             -6.890          1.836
Co–Co  3.57–3.66     24            -15.012         0.266
Co–Co  3.82–3.84     2             -2.990          1.635
Co–Co  4.62–4.80     4             -0.353          1.252
Co–Co  4.83–4.92     8             0.175           0.703
Co–Co  5.04–5.24     14            -0.173          0.388
Co–Co  5.34–5.50     12            -0.483          0.361
Co–Co  5.61–5.72     6             -0.448          0.591
Co–Co  5.92–6.12     8             -0.193          0.396
Co–Co  6.34–6.50     8             not determined
Co–Co  6.56–6.74     8             not determined
Co–Co  6.83–6.86     2             not determined
Co–Co  7.17–7.36     19            not determined
Co–Co  7.38–7.52     6             not determined
Co–Co  7.65–7.81     29            not determined
Co–Co  7.89–8.06     17            not determined
Co–Co  8.10–8.18     7             not determined

Our DFT code, HSE06, polymorph S5, the lowest order, run in supercell 100/010/001
Crystal: 52 atoms, lattice volume = 698.843 Å³
Magnetization: 0.0000 μB (238.0000 up, 238.0000 down)
Absolute magnetization: 37.6645 μB (∫|ρ↑−ρ↓|, with the PAW one-centre terms)
E sigma→0 (E₀):  -89395.860319 eV

Our DFT code, HSE06, polymorph S5, a rival (uuudduuddd in 100/010/001), run in supercell 100/010/001
Crystal: 52 atoms, lattice volume = 698.843 Å³
Magnetization: 0.0000 μB (238.0000 up, 238.0000 down)
Absolute magnetization: 37.6695 μB (∫|ρ↑−ρ↓|, with the PAW one-centre terms)
E sigma→0 (E₀):  -89395.804740 eV

That rival above the lowest order, polymorph S5. It is the closest among the orders that fit one supercell with the lowest, kept their moments before the hybrid and differ from it in the fitted pairs' alignments. The hybrid's difference is rounded to a hundredth of a meV
functional  meV a primitive cell
r²SCAN+U    54.876
HSE06       55.580

Classical Monte Carlo on the fitted couplings, without anisotropy, polymorph S5. Those that aren't determined keep the damped fit's own values. The order parameter m is the root of the spins' share in their strongest wavevector, and the other columns are the largest cell's. χ is from the net moment's mean square with nothing subtracted, so in a cell with a net moment it grows with the cell
T (K)  m, 480 spins  m, 1280 spins  m, 2880 spins  C (k_B a spin)  χ (μB/T a spin)  net moment / saturation  wavevector
7.34   0.834         0.749          0.680          0.90            0.00289          0.002                    0 0 0.5
9.74   0.786         0.679          0.760          1.08            0.00261          0.002                    0 0 0.25
12     0.777         0.625          0.782          0.71            0.00303          0.002                    0 0 0.25
16     0.955         0.815          0.672          1.14            0.00331          0.003                    0 0 0.25
20     0.801         0.751          0.756          0.99            0.00312          0.003                    0 0 0.25
26.2   0.798         0.793          0.803          1.06            0.00283          0.003                    0 0 0.25
34.8   0.811         0.693          0.690          1.30            0.00284          0.004                    0 0 0
46.2   0.792         0.696          0.735          1.03            0.00304          0.004                    0 0 0.25
57.1   0.790         0.648          0.717          1.01            0.00297          0.005                    0 0 0.5
75.8   0.739         0.611          0.633          1.29            0.00319          0.006                    0 0 0.5
93.7   0.654         0.618          0.574          1.32            0.0031           0.006                    0 0 0.25
124    0.588         0.505          0.497          1.12            0.00331          0.007                    0 0 0.25
154    0.486         0.423          0.393          1.30            0.00327          0.008                    0 0 0.25
204    0.296         0.225          0.160          0.88            0.0034           0.010                    0 0 0.25
271    0.254         0.166          0.117          0.51            0.00322          0.011                    0 0 0.25
335    0.244         0.158          0.109          0.26            0.00296          0.011                    0 0.167 0.75

Peaks in that Monte Carlo, polymorph S5
spins  peak of m's variance (K)  maximum of smoothed C (K)  its height (k_B a spin)
480    34.41                     177                        1.53
1280   13.95                     165                        1.60
2880   24.24                     177                        1.48
peak of m's variance for 8 sets of couplings drawn from the fit's errors, each cooled through half as many temperatures, 480 spins (K): 104.03, 35.0, 79.09, 37.8, 71.3, 66.98, 91.52, 23.27
their standard deviation (K): 28.87
m at the lowest temperature (2 K), from the smallest cell to the largest: 0.760, 0.733, 0.802
the largest cell's strongest wavevector at the 21 temperatures below the peak: 0 0 0.25 at 12; 0 0 0.5 at 6; 0 0 0 at 3
its highest m there: 0.860
m stays large well above the peak of its variance, so that peak may lie below the temperature at which the order is lost
changes of that wavevector where m > 0.7: 5.0–9.74 K, [0.0, 0.0, 0.5] to [0.0, 0.0, 0.25]; 12.04–12.92 K, [0.0, 0.0, 0.25] to [0.0, 0.0, 0.0]; 13.87–18.41 K, [0.0, 0.0, 0.0] to [0.0, 0.0, 0.5]; 18.41–20.0 K, [0.0, 0.0, 0.5] to [0.0, 0.0, 0.25]

The lowest order after its own relaxation in r²SCAN+U+D4, polymorph S5
state         atoms  volume (Å³ an atom)  space group  E (eV)        gap (eV)  moments (μB)
lowest order  52     13.499               P1           -89531.16815  2.985     F |m| 0.00 to 0.30 Co |m| 3.00 to 3.18



Our DFT code, the lowest of the runs with spin–orbit coupling, polymorph S5. Fully relativistic potentials give this energy a zero of its own.
r²SCAN+U gives a shell that isn't half full too little orbital moment, in an f shell by several times, so its orbital and total moments here are unreliable
Magnetization: |M| = 0.0066 μB,  M = (-0.0045, +0.0000, +0.0048) μB
E sigma→0 (E₀):  -89511.591764 eV
--- Hubbard shell moments (per corrected site; Tr N in electrons; μ in μ_B) ---
  shell 0 (Co): Tr N=6.6242  μ_S=(-0.0001, +3.3177, +0.0002)  μ_L=(-0.0007, +0.0583, -0.0017)  μ=(-0.0008, +3.3761, -0.0015)
  shell 1 (Co): Tr N=6.6040  μ_S=(-0.0004, +3.3255, +0.0001)  μ_L=(-0.0039, +0.0690, +0.0020)  μ=(-0.0043, +3.3945, +0.0021)
  shell 2 (Co): Tr N=6.6780  μ_S=(-0.0001, -3.2629, +0.0002)  μ_L=(-0.0006, -0.0666, +0.0072)  μ=(-0.0007, -3.3295, +0.0074)
  shell 3 (Co): Tr N=6.6052  μ_S=(-0.0003, -3.3284, +0.0005)  μ_L=(-0.0032, -0.0691, +0.0065)  μ=(-0.0034, -3.3974, +0.0070)
  shell 4 (Co): Tr N=6.6041  μ_S=(-0.0004, -3.3254, +0.0001)  μ_L=(-0.0037, -0.0690, +0.0020)  μ=(-0.0041, -3.3944, +0.0021)
  (the other shells' lines are left out)

Our DFT code, high-frequency dielectric tensor by linear response in HSE06, polymorph S5, and the hybrid's share of exact exchange
  2.554   -0.004    0.008
 -0.004    2.569    0.003
  0.008    0.003    2.504
3 / trace = 3 / 7.628 = 0.393

On the structure relaxed in r2SCAN+EpsX+D4, polymorph S5 (52 atoms, P1, 13.246 Å³ an atom). The gaps are between the points of a coarse k-mesh, and so are upper limits
method and order                E (eV)        gap (eV)  net moment (μB)  moments (μB)
r2SCAN+EpsX+D4, lowest order    -89491.15717  7.53      0.0              F |m| 0.00 to 0.28 Co |m| 3.13 to 3.33
r2SCAN+EpsX+D4, parallel spins  -89490.56722  6.659     40.0             F |m| 0.00 to 0.28 Co |m| 3.14 to 3.35
HSE06+D4, lowest order          -89400.2934   3.509     0.0              F |m| 0.00 to 0.32 Co |m| 2.98 to 3.17

The lowest order's own cell after that relaxation, and its moments over 0.3 μB, polymorph S5
a =   5.2885  -0.0005   0.0034  (Å; length 5.289)
b =   0.0009   9.6693  -0.0042  (Å; length 9.669)
c =   2.0376   2.5004  13.4700  (Å; length 13.851)
element  fractional position   moment (μB)
Co       0.4461 0.4359 0.3522  +3.31
Co       0.0655 0.7483 0.0967  +3.31
Co       0.1671 0.1282 0.5520  -3.13
Co       0.9366 0.6787 0.3641  -3.33
Co       0.5650 0.9994 0.0973  -3.31
Co       0.4366 0.9316 0.3641  +3.33
Co       0.0608 0.2514 0.0886  +3.31
Co       0.6653 0.3864 0.5538  +3.13
Co       0.9456 0.1808 0.3517  -3.31
Co       0.5607 0.5012 0.0891  -3.31

### Limits

An order is the lowest only among the collinear ones that were tried, and on the one state of the open shells that they started from. Any temperature is for classical spins with fitted couplings. For an open f shell that isn't half filled, those leave out the shell's large anisotropy, and the temperature is no prediction.

## Thermal expansion and heat capacity of polymorph S5

The phonons here are calculated in the learned interatomic potential that was used for the structure search.

A harmonic crystal doesn't expand. A real one does because its frequencies change with strain, so that straining it can lower the phonons' free energy at the cost of some elastic energy. Two routes are taken. The first expands to first order about the static structure, which gives every direction. The second finds the least of the free energy over several volumes, which also gives the bulk modulus against temperature, but it keeps the static shape of the cell at each volume. Neither includes the change of frequency that the phonons' own amplitudes bring.

### Polymorph S5

The structure (P1, 52 atoms) was taken from DFT and relaxed again in the learned potential, since phonons need a structure at rest in the forces that are used. Its volume went from 13.074 to 13.340 Å³ per atom, a change of 2.0%, and the furthest that an atom moved within the cell was 0.117 Å. The conventional cell is then a = 5.287, b = 9.663 and c = 13.964 Å, with α = 100.4°, β = 98.5° and γ = 90.0°.

The force constants come from moving each of the 52 atoms of the primitive cell by ±0.02 Å along three axes, in a supercell of 416 atoms whose shortest repeat is 18.5 Å. On a mesh of 12×6×4 wave vectors, which avoids Γ, the frequencies reach 24.79 THz and average 9.22 THz. The lowest is 0.15 THz, so none is imaginary.

The mesh's modes are spread as follows, per atom of the crystal. Each mode is divided among the elements by their shares of its kinetic energy.

| Frequency (THz) | All | F | V | Co |
| --- | --- | --- | --- | --- |
| 0.00 to 0.83 | 0.0131 | 0.0073 | 0.0015 | 0.0043 |
| 0.83 to 1.65 | 0.0887 | 0.0563 | 0.0161 | 0.0163 |
| 1.65 to 2.48 | 0.1294 | 0.0887 | 0.0071 | 0.0336 |
| 2.48 to 3.31 | 0.1573 | 0.1158 | 0.0051 | 0.0365 |
| 3.31 to 4.13 | 0.1824 | 0.1387 | 0.0030 | 0.0407 |
| 4.13 to 4.96 | 0.1942 | 0.1496 | 0.0024 | 0.0422 |
| 4.96 to 5.79 | 0.1956 | 0.1486 | 0.0021 | 0.0449 |
| 5.79 to 6.61 | 0.2321 | 0.1803 | 0.0053 | 0.0464 |
| 6.61 to 7.44 | 0.1840 | 0.1490 | 0.0027 | 0.0323 |
| 7.44 to 8.27 | 0.1469 | 0.1241 | 0.0033 | 0.0196 |
| 8.27 to 9.09 | 0.1508 | 0.1231 | 0.0067 | 0.0210 |
| 9.09 to 9.92 | 0.2308 | 0.1904 | 0.0142 | 0.0262 |
| 9.92 to 10.75 | 0.1462 | 0.1158 | 0.0025 | 0.0279 |
| 10.75 to 11.57 | 0.1094 | 0.0708 | 0.0024 | 0.0362 |
| 11.57 to 12.40 | 0.0920 | 0.0500 | 0.0003 | 0.0417 |
| 12.40 to 13.22 | 0.0843 | 0.0564 | 0.0002 | 0.0277 |
| 13.22 to 14.05 | 0.0761 | 0.0627 | 0.0002 | 0.0132 |
| 14.05 to 14.88 | 0.0795 | 0.0678 | 0.0001 | 0.0116 |
| 14.88 to 15.70 | 0.0933 | 0.0761 | 0.0002 | 0.0171 |
| 15.70 to 16.53 | 0.0515 | 0.0406 | 0.0001 | 0.0109 |
| 16.53 to 17.36 | 0.0287 | 0.0244 | 0.0000 | 0.0043 |
| 17.36 to 18.18 | 0.0435 | 0.0390 | 0.0000 | 0.0046 |
| 18.18 to 19.01 | 0.0614 | 0.0559 | 0.0000 | 0.0055 |
| 19.01 to 19.84 | 0.0299 | 0.0274 | 0.0000 | 0.0025 |
| 19.84 to 20.66 | 0.0064 | 0.0062 | 0.0000 | 0.0002 |
| 20.66 to 21.49 | 0.0385 | 0.0363 | 0.0019 | 0.0002 |
| 21.49 to 22.32 | 0.0385 | 0.0294 | 0.0003 | 0.0089 |
| 22.32 to 23.14 | 0.0021 | 0.0014 | 0.0008 | 0.0000 |
| 23.14 to 23.97 | 0.0785 | 0.0547 | 0.0234 | 0.0004 |
| 23.97 to 24.80 | 0.0347 | 0.0208 | 0.0137 | 0.0003 |

#### Heat capacity and entropy

With x = hν/kT, a mode adds k·x²eˣ/(eˣ − 1)² to the heat capacity, k[x/(eˣ − 1) − ln(1 − e⁻ˣ)] to the entropy, and hν/2 + kT ln(1 − e⁻ˣ) to the free energy. These are averaged over the mesh, and given per atom. The mean square frequency is 117.38 THz², which corresponds to a Debye temperature of (h/k)·√(5⟨ν²⟩/3) = 671 K.

| T (K) | Free energy (meV) | Energy (meV) | Entropy (k) | Cv (k) | Cv (J/(g K)) |
| --- | --- | --- | --- | --- | --- |
| 0 | 57.20 | 57.20 | 0.0000 | 0.0000 | 0.0000 |
| 30 | 57.13 | 57.36 | 0.0887 | 0.1922 | 0.0573 |
| 40 | 57.03 | 57.58 | 0.1612 | 0.3202 | 0.0954 |
| 50 | 56.85 | 57.92 | 0.2475 | 0.4603 | 0.1371 |
| 75 | 56.05 | 59.30 | 0.5026 | 0.8208 | 0.2446 |
| 100 | 54.67 | 61.43 | 0.7852 | 1.1528 | 0.3434 |
| 125 | 52.66 | 64.23 | 1.0739 | 1.4369 | 0.4281 |
| 150 | 50.04 | 67.59 | 1.3574 | 1.6735 | 0.4986 |
| 200 | 43.03 | 75.62 | 1.8909 | 2.0295 | 0.6047 |
| 250 | 33.82 | 84.92 | 2.3716 | 2.2724 | 0.6770 |
| 300 | 22.66 | 95.09 | 2.8017 | 2.4408 | 0.7272 |
| 350 | 9.75 | 105.88 | 3.1874 | 2.5602 | 0.7628 |
| 400 | −4.75 | 117.11 | 3.5352 | 2.6469 | 0.7886 |
| 450 | −20.67 | 128.66 | 3.8509 | 2.7112 | 0.8078 |
| 500 | −37.89 | 140.45 | 4.1392 | 2.7600 | 0.8223 |
| 600 | −75.82 | 164.55 | 4.6488 | 2.8275 | 0.8424 |
| 700 | −117.81 | 189.11 | 5.0882 | 2.8705 | 0.8552 |
| 800 | −163.36 | 213.98 | 5.4735 | 2.8994 | 0.8638 |
| 900 | −212.03 | 239.06 | 5.8162 | 2.9197 | 0.8699 |
| 1000 | −263.50 | 264.28 | 6.1246 | 2.9345 | 0.8743 |

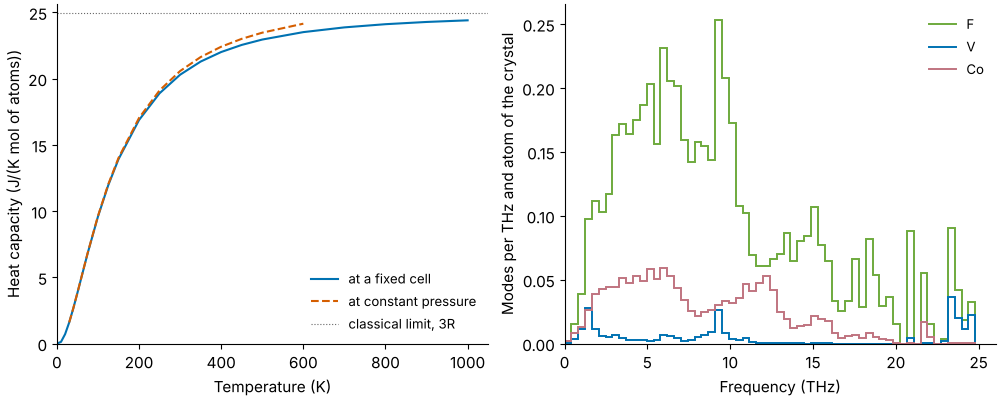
The lattice's heat capacity in S5 (left), and the density of the phonons from which it comes, divided among the elements by their shares of each mode's kinetic energy (right). The curve at constant pressure ends before the strain from warming passes 1.7% in the mean or 3% in one direction.

#### Stiffness

The cell was strained by ±0.6% in each of the six Voigt directions, with shears as engineering strains, and its atoms were relaxed each time. x, y and z are the Cartesian axes in which the conventional cell's unit vectors are a = (−1.000, 0.000, −0.002), b = (0.000, −1.000, −0.001), c = (0.147, 0.180, 0.973). Stresses are in GPa, and positive in tension.

| Strain | xx | yy | zz | yz | xz | xy | Energy (meV/atom) | Largest shift (Å) |
| --- | --- | --- | --- | --- | --- | --- | --- | --- |
| +xx | 0.410 | 0.146 | 0.032 | 0.001 | 0.004 | −0.001 | 0.104 | 0.019 |
| −xx | −0.420 | −0.157 | −0.035 | 0.000 | −0.002 | 0.001 | 0.106 | 0.018 |
| +yy | 0.147 | 0.316 | 0.024 | 0.000 | 0.010 | −0.002 | 0.081 | 0.024 |
| −yy | −0.156 | −0.326 | −0.027 | 0.001 | −0.010 | 0.002 | 0.083 | 0.024 |
| +zz | 0.031 | 0.023 | 0.145 | 0.010 | 0.010 | −0.001 | 0.039 | 0.036 |
| −zz | −0.037 | −0.029 | −0.176 | −0.010 | −0.012 | 0.001 | 0.045 | 0.036 |
| +yz | 0.001 | −0.002 | 0.007 | 0.062 | −0.003 | 0.001 | 0.017 | 0.018 |
| −yz | −0.001 | 0.000 | −0.013 | −0.061 | 0.004 | −0.001 | 0.017 | 0.018 |
| +xz | 0.003 | 0.010 | 0.009 | −0.002 | 0.030 | −0.002 | 0.009 | 0.037 |
| −xz | −0.003 | −0.010 | −0.014 | 0.004 | −0.025 | 0.002 | 0.008 | 0.038 |
| +xy | −0.002 | −0.003 | −0.001 | 0.001 | −0.001 | 0.341 | 0.087 | 0.015 |
| −xy | 0.000 | 0.001 | 0.001 | 0.000 | 0.003 | −0.341 | 0.087 | 0.015 |

Each column of the stiffness is the difference between two such stresses over 0.012. So C₁₁ = (0.410 − (−0.420))/0.012 = 69.1 GPa. Making the matrix symmetric and giving it the relaxed structure's symmetry changes no entry by more than 0.1 GPa.

| C (GPa) | xx | yy | zz | yz | xz | xy |
| --- | --- | --- | --- | --- | --- | --- |
| xx | 69.1 | 25.2 | 5.7 | 0.1 | 0.5 | −0.1 |
| yy | 25.2 | 53.5 | 4.3 | −0.1 | 1.7 | −0.3 |
| zz | 5.7 | 4.3 | 26.7 | 1.7 | 1.9 | −0.2 |
| yz | 0.1 | −0.1 | 1.7 | 10.3 | −0.5 | 0.1 |
| xz | 0.5 | 1.7 | 1.9 | −0.5 | 4.6 | −0.3 |
| xy | −0.1 | −0.3 | −0.2 | 0.1 | −0.3 | 56.9 |

Its least eigenvalue is 4.3 GPa, so it resists every strain. Its inverse is the compliance S, and one over the sum of S's upper left nine entries is the static bulk modulus under even pressure, 17.9 GPa.

#### Grüneisen parameters

The force constants were calculated again in each of the twelve strained cells. A mode with eigenvector e and angular frequency ω then has γᵢ = −⟨e|∂D/∂εᵢ|e⟩/(2ω²) = −∂ln ω/∂εᵢ, where D is the dynamical matrix, and its volume parameter is the mean of γ along x, y and z. The optical modes at Γ are these. Modes within 0.005 THz share their mean. No separate long-range electric term is added to the phonons, so the splitting of longitudinal from transverse optical modes is missing at Γ and rough near it.

| Mode | THz | Mostly | γ xx | γ yy | γ zz | γ volume |
| --- | --- | --- | --- | --- | --- | --- |
| 4 | 1.04 | F 58% | 0.88 | 1.10 | 0.39 | 0.79 |
| 5 | 1.32 | F 52% | 0.34 | 1.83 | 2.46 | 1.55 |
| 6 | 1.37 | F 69% | 2.10 | 3.54 | 3.80 | 3.15 |
| 7 | 1.48 | F 70% | 1.39 | 2.66 | 3.94 | 2.66 |
| 8 | 1.71 | F 65% | 0.29 | 2.10 | 2.10 | 1.50 |
| 9 | 1.83 | F 61% | −0.06 | 0.56 | 0.51 | 0.33 |
| 10 | 1.90 | F 64% | −0.08 | 1.41 | 1.56 | 0.96 |
| 11 | 2.02 | F 96% | 1.65 | 1.78 | 1.49 | 1.64 |
| 12 | 2.24 | F 52% | −0.42 | 3.52 | 3.10 | 2.07 |
| 13 | 2.38 | F 80% | 0.77 | 1.87 | 1.63 | 1.42 |
| 14 | 2.50 | F 60% | 1.16 | 0.64 | 1.82 | 1.21 |
| 15 | 2.68 | F 85% | 0.34 | 1.21 | 0.62 | 0.72 |
| 16 | 2.78 | F 85% | −0.06 | 0.55 | 1.25 | 0.58 |
| 17 | 2.91 | F 80% | 0.04 | 1.35 | 1.68 | 1.02 |
| 18 | 3.02 | F 64% | 0.25 | 0.68 | 1.46 | 0.80 |
| 19 | 3.09 | F 78% | 0.63 | 1.07 | 2.15 | 1.28 |
| 20 | 3.18 | F 84% | 0.90 | 1.04 | 1.92 | 1.29 |
| 21 | 3.31 | F 82% | 2.60 | 1.54 | 1.63 | 1.92 |
| 22 | 3.40 | F 83% | 0.65 | 1.11 | 2.00 | 1.25 |
| 23 | 3.52 | F 80% | 0.35 | 0.95 | 1.95 | 1.08 |
| 24 | 3.54 | F 84% | 1.16 | 1.26 | 0.95 | 1.12 |
| 25 | 3.59 | F 83% | 0.75 | 1.06 | 0.44 | 0.75 |
| 26 | 3.70 | F 83% | 1.06 | 1.24 | 0.83 | 1.04 |
| 27 | 3.77 | F 76% | 1.72 | 1.65 | 0.18 | 1.19 |
| 28 | 3.84 | F 71% | 0.66 | 0.81 | 1.08 | 0.85 |
| 29 | 3.89 | F 73% | 0.97 | 0.85 | 0.49 | 0.77 |
| 30 | 3.92 | F 83% | 2.15 | 1.83 | 0.31 | 1.43 |
| 31 | 3.98 | F 86% | 3.29 | 2.47 | 0.01 | 1.92 |
| 32 | 4.25 | F 68% | −0.45 | 0.44 | 0.33 | 0.11 |
| 33 | 4.44 | F 84% | 0.43 | 0.83 | 0.52 | 0.59 |
| 34 | 4.47 | F 84% | 0.34 | 0.37 | 0.79 | 0.50 |
| 35 | 4.49 | F 81% | 0.69 | 0.51 | 0.77 | 0.66 |
| 36 | 4.59 | F 75% | 0.44 | 0.11 | 0.76 | 0.44 |
| 37 | 4.65 | F 74% | −0.08 | 0.51 | 0.49 | 0.31 |
| 38 | 4.68 | F 77% | −0.03 | 0.80 | 0.43 | 0.40 |
| 39 | 4.90 | F 71% | 0.24 | 0.84 | 0.31 | 0.46 |
| 40 | 4.96 | F 77% | 0.06 | 0.48 | 0.50 | 0.35 |
| 41 | 5.00 | F 78% | 0.27 | 0.41 | 0.40 | 0.36 |
| 42 | 5.10 | F 85% | −0.26 | 0.18 | 0.22 | 0.04 |
| 43 | 5.13 | F 82% | 0.20 | 0.81 | 0.41 | 0.48 |
| 44 | 5.32 | F 81% | −0.29 | 0.52 | 0.08 | 0.10 |
| 45 | 5.33 | F 84% | 0.22 | 0.88 | 0.21 | 0.44 |
| 46 | 5.34 | F 74% | 1.36 | 0.10 | 0.32 | 0.59 |
| 47 | 5.40 | F 76% | −0.66 | 0.31 | 0.17 | −0.06 |
| 48 | 5.57 | F 64% | 0.09 | 0.26 | 0.26 | 0.21 |
| 49 | 5.71 | F 85% | 0.29 | 0.33 | 0.56 | 0.39 |
| 50 | 5.84 | F 81% | −0.23 | 0.60 | 0.24 | 0.20 |
| 51 | 5.94 | F 91% | 0.09 | 0.36 | 0.27 | 0.24 |
| 52 | 5.95 | F 87% | 0.35 | 0.76 | 0.19 | 0.43 |
| 53 | 6.01 | F 75% | 0.07 | 0.35 | 0.13 | 0.18 |
| 54 | 6.07 | F 82% | 0.11 | 0.38 | 0.21 | 0.23 |
| 55 | 6.13 | F 74% | −0.32 | 0.56 | 0.19 | 0.14 |
| 56 | 6.16 | F 80% | 0.10 | 0.63 | 0.08 | 0.27 |
| 57 | 6.25 | F 77% | 0.10 | 0.28 | 0.11 | 0.16 |
| 58 | 6.27 | F 67% | −0.01 | 0.09 | 0.19 | 0.09 |
| 59 | 6.36 | F 78% | 0.03 | 0.32 | 0.40 | 0.25 |
| 60 | 6.41 | F 63% | −0.17 | 0.75 | −0.03 | 0.18 |
| 61 | 6.45 | F 72% | −0.12 | 0.71 | 0.32 | 0.30 |
| 62 | 6.56 | F 85% | −0.14 | 0.24 | 0.69 | 0.26 |
| 63 | 6.68 | F 79% | 0.09 | 0.08 | 0.15 | 0.11 |
| 64 | 6.81 | F 76% | −0.07 | 0.16 | 0.24 | 0.11 |
| 65 | 6.84 | F 76% | 0.19 | 0.40 | 0.33 | 0.31 |
| 66 | 6.93 | F 79% | 0.28 | 0.76 | 0.16 | 0.40 |
| 67 | 6.99 | F 81% | 0.36 | 0.34 | 0.30 | 0.33 |
| 68 | 7.04 | F 73% | 0.07 | 1.14 | 0.20 | 0.47 |
| 69 | 7.11 | F 75% | −0.03 | 0.43 | 0.34 | 0.25 |
| 70 | 7.37 | F 86% | 0.85 | 1.15 | 0.22 | 0.74 |
| 71 | 7.42 | F 78% | 0.46 | 0.46 | 0.31 | 0.41 |
| 72 | 7.55 | F 79% | 0.60 | 0.95 | 0.20 | 0.58 |
| 73 | 7.60 | F 77% | 0.59 | 0.41 | 0.21 | 0.40 |
| 74 | 7.64 | F 84% | 0.28 | 0.48 | 0.15 | 0.30 |
| 75 | 7.70 | F 82% | 0.20 | 0.28 | 0.39 | 0.29 |
| 76 | 7.88 | F 83% | 0.77 | 0.43 | 0.10 | 0.43 |
| 77 | 7.90 | F 74% | 0.67 | 0.46 | 0.15 | 0.43 |
| 78 | 8.05 | F 84% | −0.14 | 0.37 | 0.38 | 0.20 |
| 79 | 8.08 | F 76% | 0.31 | 0.26 | 0.36 | 0.31 |
| 80 | 8.41 | F 88% | 0.45 | 0.27 | 0.23 | 0.32 |
| 81 | 8.44 | F 85% | 0.68 | 0.65 | 0.19 | 0.51 |
| 82 | 8.48 | F 88% | 0.65 | 0.88 | 0.15 | 0.56 |
| 83 | 8.68 | F 72% | −0.31 | 0.14 | 0.12 | −0.02 |
| 84 | 8.78 | F 81% | 0.37 | 0.43 | 0.12 | 0.31 |
| 85 | 8.85 | F 74% | 0.21 | 0.44 | 0.03 | 0.23 |
| 86 | 9.05 | F 74% | 0.39 | 0.28 | 0.25 | 0.31 |
| 87 | 9.08 | F 79% | 0.36 | 0.69 | 0.14 | 0.39 |
| 88 | 9.21 | F 82% | −0.16 | 0.28 | −0.02 | 0.03 |
| 89 | 9.24 | F 80% | 0.13 | 0.31 | −0.02 | 0.14 |
| 90 | 9.32 | F 78% | 0.34 | 0.35 | 0.18 | 0.29 |
| 91 | 9.35 | F 89% | 1.19 | 0.86 | 0.12 | 0.73 |
| 92 | 9.39 | F 87% | 0.29 | 0.50 | 0.06 | 0.28 |
| 93 | 9.44 | F 79% | 0.35 | 0.73 | 0.15 | 0.41 |
| 94 | 9.46 | F 82% | −0.69 | 0.46 | 0.09 | −0.04 |
| 95 | 9.49 | F 82% | 0.59 | 0.44 | 0.15 | 0.40 |
| 96 | 9.56 | F 80% | 0.21 | 0.41 | 0.20 | 0.27 |
| 97 | 9.64 | F 85% | −0.24 | 0.50 | 0.04 | 0.10 |
| 98 | 9.70 | F 87% | 1.33 | 0.79 | 0.04 | 0.72 |
| 99 | 9.84 | F 75% | 1.14 | 0.65 | 0.12 | 0.64 |
| 100 | 9.91 | F 72% | 0.66 | 0.44 | 0.24 | 0.45 |
| 101 | 10.04 | F 81% | 0.56 | 0.48 | 0.15 | 0.40 |
| 102 | 10.16 | F 84% | 0.54 | 0.62 | 0.08 | 0.41 |
| 103 | 10.20 | F 84% | 0.46 | 0.47 | 0.29 | 0.41 |
| 104 | 10.30 | F 79% | 0.34 | 0.71 | 0.27 | 0.44 |
| 105 | 10.37 | F 80% | 1.03 | 0.82 | 0.18 | 0.68 |
| 106 | 10.44 | F 66% | 0.98 | 0.78 | 0.29 | 0.68 |
| 107 | 10.61 | F 77% | 0.61 | 0.53 | 0.43 | 0.52 |
| 108 | 10.64 | F 77% | 0.52 | 0.52 | 0.17 | 0.40 |
| 109 | 10.69 | F 81% | 0.44 | 0.44 | 0.53 | 0.47 |
| 110 | 11.02 | F 71% | 0.55 | 0.56 | 0.20 | 0.43 |
| 111 | 11.14 | F 71% | 0.59 | 0.59 | 0.23 | 0.47 |
| 112 | 11.29 | F 56% | 0.58 | 0.63 | 0.14 | 0.45 |
| 113 | 11.36 | F 64% | 0.47 | 0.38 | 0.27 | 0.37 |
| 114 | 11.63 | F 60% | 0.91 | 0.90 | 0.19 | 0.67 |
| 115 | 11.83 | F 53% | 1.37 | 0.55 | 0.12 | 0.68 |
| 116 | 11.89 | Co 61% | 1.05 | 1.27 | −0.07 | 0.75 |
| 117 | 12.00 | F 62% | 1.35 | 0.71 | 0.09 | 0.71 |
| 118 | 12.34 | Co 61% | 1.59 | 1.33 | 0.02 | 0.98 |
| 119 | 12.45 | F 76% | −0.28 | 0.00 | 0.67 | 0.13 |
| 120 | 12.84 | F 57% | 0.91 | 0.66 | 0.04 | 0.54 |
| 121 | 12.91 | F 72% | 0.24 | 0.25 | 0.25 | 0.25 |
| 122 | 13.25 | F 80% | 0.00 | 0.67 | 0.27 | 0.31 |
| 123 | 13.31 | F 78% | 0.45 | 0.16 | 0.14 | 0.25 |
| 124 | 13.48 | F 88% | 0.42 | 0.62 | 0.27 | 0.43 |
| 125 | 13.64 | F 85% | −0.23 | 0.16 | 0.37 | 0.10 |
| 126 | 14.15 | F 83% | −0.03 | 0.13 | 0.32 | 0.14 |
| 127 | 14.49 | F 86% | −0.23 | 0.15 | 0.45 | 0.12 |
| 128 | 14.59 | F 87% | 0.44 | 0.53 | 0.14 | 0.37 |
| 129 | 14.70 | F 85% | 0.31 | 0.18 | 0.20 | 0.23 |
| 130 | 14.80 | F 86% | 0.94 | 0.47 | 0.20 | 0.53 |
| 131 | 14.99 | F 79% | −0.24 | 0.46 | 0.22 | 0.15 |
| 132 | 15.08 | F 86% | 0.52 | 0.81 | 0.04 | 0.45 |
| 133 | 15.22 | F 85% | 0.00 | 0.13 | 0.28 | 0.14 |
| 134 | 15.32 | F 76% | −0.12 | 0.09 | 0.38 | 0.12 |
| 135 | 15.69 | F 89% | −0.12 | −0.03 | 0.29 | 0.04 |
| 136 | 15.97 | F 83% | 0.03 | −0.11 | 0.33 | 0.09 |
| 137 | 15.99 | F 80% | 0.74 | 0.41 | 0.03 | 0.40 |
| 138 | 16.13 | F 79% | 0.00 | 0.78 | 0.01 | 0.26 |
| 139 | 17.32 | F 83% | 0.54 | 0.19 | 0.13 | 0.28 |
| 140 | 17.37 | F 79% | −0.12 | −0.03 | 0.28 | 0.04 |
| 141 | 17.49 | F 93% | 0.46 | 0.30 | 0.14 | 0.30 |
| 142 | 18.58 | F 90% | 0.38 | 0.19 | 0.04 | 0.21 |
| 143 | 18.61 | F 96% | 0.28 | 0.25 | 0.10 | 0.21 |
| 144 | 19.35 | F 87% | 0.30 | 0.09 | 0.08 | 0.16 |
| 145 | 19.42 | F 88% | 0.34 | 0.11 | 0.06 | 0.17 |
| 146 | 19.88 | F 99% | 0.12 | 0.08 | 0.07 | 0.09 |
| 147 | 20.81 | F 95% | 0.01 | 0.02 | 0.01 | 0.02 |
| 148 | 20.90 | F 95% | 0.04 | 0.03 | 0.13 | 0.07 |
| 149 | 21.72 | F 77% | 0.14 | 0.07 | 0.10 | 0.10 |
| 150 | 22.10 | F 76% | 0.16 | 0.08 | 0.15 | 0.13 |
| 151 | 23.03 | F 64% | −0.05 | −0.12 | 0.05 | −0.04 |
| 152 | 23.23 | F 67% | −0.04 | 0.01 | 0.12 | 0.03 |
| 153 | 23.45 | F 72% | −0.03 | 0.02 | 0.09 | 0.03 |
| 154 | 23.54 | F 68% | −0.02 | 0.05 | 0.10 | 0.04 |
| 155 | 23.83 | F 73% | 0.03 | 0.04 | 0.09 | 0.06 |
| 156 | 24.81 | F 56% | 0.07 | 0.07 | 0.01 | 0.05 |

Over the whole mesh, with the branches numbered by frequency at each wave vector:

| Branch | Range (THz) | Mean γ | Its standard deviation | Heat capacity at 300 K (k) | Mostly |
| --- | --- | --- | --- | --- | --- |
| 1 | 0.15 to 1.25 | 3.63 | 2.43 | 0.998 | F 60% |
| 2 | 0.28 to 1.37 | 2.70 | 1.40 | 0.997 | F 64% |
| 3 | 0.59 to 1.51 | 2.13 | 0.57 | 0.996 | F 64% |
| 4 | 1.01 to 1.62 | 1.80 | 0.50 | 0.996 | F 65% |
| 5 | 1.11 to 1.84 | 1.47 | 0.48 | 0.995 | F 61% |
| 6 | 1.34 to 1.92 | 1.59 | 0.48 | 0.994 | F 62% |
| 7 | 1.45 to 2.05 | 1.55 | 0.27 | 0.993 | F 69% |
| 8 | 1.61 to 2.15 | 1.51 | 0.33 | 0.992 | F 70% |
| 9 | 1.85 to 2.30 | 1.30 | 0.33 | 0.991 | F 68% |
| 10 | 1.93 to 2.37 | 1.50 | 0.36 | 0.990 | F 67% |
| 11 | 2.02 to 2.47 | 1.18 | 0.32 | 0.989 | F 75% |
| 12 | 2.16 to 2.62 | 1.21 | 0.34 | 0.988 | F 68% |
| 13 | 2.34 to 2.66 | 1.05 | 0.21 | 0.987 | F 65% |
| 14 | 2.51 to 2.80 | 1.15 | 0.22 | 0.985 | F 65% |
| 15 | 2.57 to 2.99 | 0.92 | 0.22 | 0.984 | F 75% |
| 16 | 2.68 to 3.08 | 0.76 | 0.17 | 0.982 | F 76% |
| 17 | 2.83 to 3.11 | 0.77 | 0.25 | 0.981 | F 77% |
| 18 | 2.92 to 3.19 | 0.78 | 0.18 | 0.980 | F 76% |
| 19 | 3.04 to 3.28 | 0.76 | 0.22 | 0.979 | F 76% |
| 20 | 3.10 to 3.39 | 0.89 | 0.21 | 0.978 | F 76% |
| 21 | 3.19 to 3.49 | 0.91 | 0.25 | 0.977 | F 76% |
| 22 | 3.24 to 3.63 | 0.92 | 0.21 | 0.975 | F 75% |
| 23 | 3.33 to 3.72 | 0.91 | 0.23 | 0.974 | F 74% |
| 24 | 3.37 to 3.78 | 0.92 | 0.23 | 0.973 | F 74% |
| 25 | 3.42 to 3.85 | 0.85 | 0.27 | 0.972 | F 74% |
| 26 | 3.50 to 3.92 | 0.81 | 0.20 | 0.970 | F 74% |
| 27 | 3.58 to 4.03 | 0.93 | 0.22 | 0.969 | F 77% |
| 28 | 3.66 to 4.10 | 0.88 | 0.18 | 0.968 | F 78% |
| 29 | 3.78 to 4.14 | 0.97 | 0.35 | 0.966 | F 78% |
| 30 | 3.91 to 4.26 | 0.77 | 0.30 | 0.965 | F 76% |
| 31 | 3.99 to 4.34 | 0.87 | 0.46 | 0.963 | F 77% |
| 32 | 4.12 to 4.43 | 0.54 | 0.22 | 0.961 | F 74% |
| 33 | 4.29 to 4.50 | 0.55 | 0.08 | 0.959 | F 77% |
| 34 | 4.38 to 4.55 | 0.50 | 0.09 | 0.959 | F 78% |
| 35 | 4.47 to 4.65 | 0.50 | 0.12 | 0.957 | F 79% |
| 36 | 4.57 to 4.71 | 0.53 | 0.11 | 0.955 | F 76% |
| 37 | 4.65 to 4.80 | 0.50 | 0.10 | 0.953 | F 79% |
| 38 | 4.70 to 4.85 | 0.48 | 0.10 | 0.952 | F 77% |
| 39 | 4.82 to 4.91 | 0.52 | 0.11 | 0.951 | F 80% |
| 40 | 4.88 to 5.02 | 0.46 | 0.09 | 0.949 | F 79% |
| 41 | 4.96 to 5.05 | 0.37 | 0.10 | 0.948 | F 76% |
| 42 | 5.00 to 5.16 | 0.36 | 0.09 | 0.947 | F 77% |
| 43 | 5.11 to 5.27 | 0.28 | 0.10 | 0.945 | F 78% |
| 44 | 5.18 to 5.32 | 0.32 | 0.06 | 0.943 | F 79% |
| 45 | 5.23 to 5.36 | 0.30 | 0.09 | 0.942 | F 76% |
| 46 | 5.34 to 5.43 | 0.30 | 0.12 | 0.940 | F 76% |
| 47 | 5.40 to 5.54 | 0.25 | 0.08 | 0.939 | F 76% |
| 48 | 5.44 to 5.67 | 0.23 | 0.06 | 0.936 | F 72% |
| 49 | 5.60 to 5.77 | 0.27 | 0.06 | 0.934 | F 74% |
| 50 | 5.64 to 5.85 | 0.24 | 0.07 | 0.932 | F 74% |
| 51 | 5.74 to 5.93 | 0.25 | 0.09 | 0.930 | F 78% |
| 52 | 5.81 to 5.98 | 0.21 | 0.07 | 0.929 | F 77% |
| 53 | 5.87 to 6.04 | 0.23 | 0.06 | 0.928 | F 78% |
| 54 | 5.93 to 6.11 | 0.21 | 0.08 | 0.926 | F 78% |
| 55 | 6.00 to 6.14 | 0.21 | 0.09 | 0.925 | F 76% |
| 56 | 6.09 to 6.23 | 0.20 | 0.08 | 0.923 | F 79% |
| 57 | 6.15 to 6.26 | 0.19 | 0.05 | 0.922 | F 77% |
| 58 | 6.20 to 6.34 | 0.26 | 0.08 | 0.920 | F 77% |
| 59 | 6.28 to 6.41 | 0.24 | 0.06 | 0.919 | F 78% |
| 60 | 6.33 to 6.46 | 0.26 | 0.04 | 0.917 | F 78% |
| 61 | 6.43 to 6.52 | 0.29 | 0.07 | 0.915 | F 78% |
| 62 | 6.51 to 6.60 | 0.28 | 0.06 | 0.913 | F 79% |
| 63 | 6.60 to 6.70 | 0.24 | 0.06 | 0.911 | F 80% |
| 64 | 6.66 to 6.82 | 0.27 | 0.10 | 0.909 | F 81% |
| 65 | 6.74 to 6.86 | 0.33 | 0.07 | 0.907 | F 80% |
| 66 | 6.78 to 6.94 | 0.35 | 0.05 | 0.906 | F 80% |
| 67 | 6.87 to 7.06 | 0.29 | 0.07 | 0.903 | F 80% |
| 68 | 6.90 to 7.12 | 0.29 | 0.06 | 0.901 | F 81% |
| 69 | 7.04 to 7.23 | 0.27 | 0.06 | 0.898 | F 80% |
| 70 | 7.08 to 7.41 | 0.43 | 0.07 | 0.895 | F 83% |
| 71 | 7.22 to 7.48 | 0.46 | 0.09 | 0.892 | F 82% |
| 72 | 7.26 to 7.55 | 0.48 | 0.07 | 0.891 | F 82% |
| 73 | 7.46 to 7.60 | 0.40 | 0.07 | 0.887 | F 83% |
| 74 | 7.53 to 7.67 | 0.42 | 0.07 | 0.885 | F 83% |
| 75 | 7.69 to 7.91 | 0.38 | 0.13 | 0.880 | F 85% |
| 76 | 7.72 to 7.99 | 0.33 | 0.10 | 0.878 | F 84% |
| 77 | 7.90 to 8.09 | 0.44 | 0.08 | 0.875 | F 86% |
| 78 | 7.92 to 8.14 | 0.42 | 0.11 | 0.872 | F 87% |
| 79 | 8.11 to 8.25 | 0.49 | 0.16 | 0.868 | F 85% |
| 80 | 8.18 to 8.40 | 0.51 | 0.09 | 0.865 | F 84% |
| 81 | 8.33 to 8.50 | 0.42 | 0.07 | 0.861 | F 84% |
| 82 | 8.38 to 8.64 | 0.42 | 0.06 | 0.859 | F 82% |
| 83 | 8.52 to 8.76 | 0.45 | 0.11 | 0.856 | F 82% |
| 84 | 8.59 to 8.83 | 0.42 | 0.10 | 0.853 | F 82% |
| 85 | 8.66 to 8.91 | 0.39 | 0.13 | 0.850 | F 81% |
| 86 | 8.78 to 9.04 | 0.43 | 0.08 | 0.846 | F 79% |
| 87 | 8.94 to 9.14 | 0.42 | 0.08 | 0.843 | F 79% |
| 88 | 9.00 to 9.22 | 0.37 | 0.10 | 0.840 | F 79% |
| 89 | 9.08 to 9.26 | 0.34 | 0.09 | 0.838 | F 81% |
| 90 | 9.14 to 9.32 | 0.32 | 0.09 | 0.836 | F 81% |
| 91 | 9.27 to 9.36 | 0.29 | 0.11 | 0.834 | F 83% |
| 92 | 9.32 to 9.41 | 0.29 | 0.09 | 0.832 | F 82% |
| 93 | 9.35 to 9.49 | 0.27 | 0.07 | 0.831 | F 83% |
| 94 | 9.41 to 9.55 | 0.30 | 0.12 | 0.828 | F 82% |
| 95 | 9.48 to 9.61 | 0.31 | 0.09 | 0.826 | F 85% |
| 96 | 9.57 to 9.67 | 0.32 | 0.09 | 0.824 | F 84% |
| 97 | 9.62 to 9.79 | 0.31 | 0.09 | 0.821 | F 84% |
| 98 | 9.71 to 9.83 | 0.29 | 0.10 | 0.819 | F 83% |
| 99 | 9.84 to 9.94 | 0.36 | 0.11 | 0.815 | F 82% |
| 100 | 9.87 to 10.01 | 0.38 | 0.09 | 0.813 | F 82% |
| 101 | 10.00 to 10.15 | 0.38 | 0.04 | 0.810 | F 84% |
| 102 | 10.04 to 10.20 | 0.35 | 0.06 | 0.808 | F 83% |
| 103 | 10.12 to 10.32 | 0.36 | 0.06 | 0.804 | F 84% |
| 104 | 10.23 to 10.45 | 0.34 | 0.10 | 0.800 | F 79% |
| 105 | 10.31 to 10.59 | 0.32 | 0.12 | 0.797 | F 76% |
| 106 | 10.44 to 10.66 | 0.42 | 0.11 | 0.793 | F 72% |
| 107 | 10.59 to 10.88 | 0.47 | 0.12 | 0.787 | F 70% |
| 108 | 10.70 to 10.97 | 0.47 | 0.11 | 0.783 | F 70% |
| 109 | 10.78 to 11.12 | 0.50 | 0.11 | 0.778 | F 66% |
| 110 | 11.03 to 11.20 | 0.47 | 0.09 | 0.774 | F 64% |
| 111 | 11.11 to 11.44 | 0.54 | 0.10 | 0.768 | F 63% |
| 112 | 11.26 to 11.66 | 0.59 | 0.16 | 0.764 | F 62% |
| 113 | 11.40 to 11.83 | 0.67 | 0.16 | 0.756 | F 58% |
| 114 | 11.57 to 11.95 | 0.73 | 0.13 | 0.752 | F 56% |
| 115 | 11.79 to 12.21 | 0.72 | 0.07 | 0.743 | F 53% |
| 116 | 11.90 to 12.29 | 0.80 | 0.07 | 0.739 | F 50% |
| 117 | 12.00 to 12.62 | 0.62 | 0.09 | 0.732 | F 59% |
| 118 | 12.23 to 12.68 | 0.70 | 0.13 | 0.727 | F 53% |
| 119 | 12.49 to 12.89 | 0.44 | 0.14 | 0.719 | F 65% |
| 120 | 12.66 to 12.98 | 0.51 | 0.10 | 0.713 | F 64% |
| 121 | 12.80 to 13.20 | 0.33 | 0.08 | 0.706 | F 74% |
| 122 | 13.00 to 13.32 | 0.26 | 0.09 | 0.698 | F 79% |
| 123 | 13.14 to 13.55 | 0.30 | 0.10 | 0.693 | F 80% |
| 124 | 13.41 to 13.75 | 0.33 | 0.12 | 0.686 | F 84% |
| 125 | 13.56 to 13.97 | 0.26 | 0.12 | 0.678 | F 84% |
| 126 | 13.86 to 14.22 | 0.28 | 0.11 | 0.667 | F 86% |
| 127 | 14.22 to 14.46 | 0.25 | 0.13 | 0.658 | F 85% |
| 128 | 14.36 to 14.60 | 0.23 | 0.08 | 0.651 | F 85% |
| 129 | 14.47 to 14.80 | 0.35 | 0.10 | 0.646 | F 85% |
| 130 | 14.62 to 15.01 | 0.47 | 0.19 | 0.638 | F 86% |
| 131 | 14.88 to 15.12 | 0.31 | 0.14 | 0.633 | F 84% |
| 132 | 15.00 to 15.26 | 0.12 | 0.05 | 0.627 | F 82% |
| 133 | 15.22 to 15.37 | 0.07 | 0.05 | 0.621 | F 80% |
| 134 | 15.32 to 15.60 | 0.12 | 0.06 | 0.616 | F 79% |
| 135 | 15.52 to 16.00 | 0.22 | 0.07 | 0.605 | F 80% |
| 136 | 15.67 to 16.08 | 0.28 | 0.04 | 0.598 | F 78% |
| 137 | 16.04 to 16.54 | 0.13 | 0.07 | 0.585 | F 78% |
| 138 | 16.23 to 17.04 | 0.23 | 0.07 | 0.569 | F 85% |
| 139 | 17.00 to 17.67 | 0.23 | 0.07 | 0.546 | F 89% |
| 140 | 17.29 to 17.74 | 0.24 | 0.05 | 0.541 | F 90% |
| 141 | 17.46 to 18.20 | 0.19 | 0.05 | 0.525 | F 87% |
| 142 | 18.26 to 18.56 | 0.18 | 0.04 | 0.509 | F 90% |
| 143 | 18.39 to 18.70 | 0.17 | 0.05 | 0.504 | F 93% |
| 144 | 18.47 to 19.24 | 0.15 | 0.04 | 0.496 | F 90% |
| 145 | 18.84 to 19.74 | 0.12 | 0.02 | 0.478 | F 91% |
| 146 | 19.20 to 19.88 | 0.10 | 0.01 | 0.464 | F 94% |
| 147 | 20.70 to 20.80 | 0.01 | 0.01 | 0.429 | F 94% |
| 148 | 20.80 to 20.90 | 0.06 | 0.01 | 0.426 | F 94% |
| 149 | 21.72 to 21.79 | 0.10 | 0.00 | 0.397 | F 77% |
| 150 | 21.81 to 22.07 | 0.12 | 0.01 | 0.393 | F 76% |
| 151 | 23.06 to 23.30 | 0.00 | 0.01 | 0.353 | F 70% |
| 152 | 23.24 to 23.44 | 0.02 | 0.02 | 0.349 | F 71% |
| 153 | 23.41 to 23.63 | 0.03 | 0.01 | 0.345 | F 70% |
| 154 | 23.55 to 24.00 | 0.06 | 0.02 | 0.339 | F 66% |
| 155 | 23.79 to 24.45 | 0.06 | 0.02 | 0.327 | F 63% |
| 156 | 24.37 to 24.79 | 0.06 | 0.02 | 0.316 | F 59% |

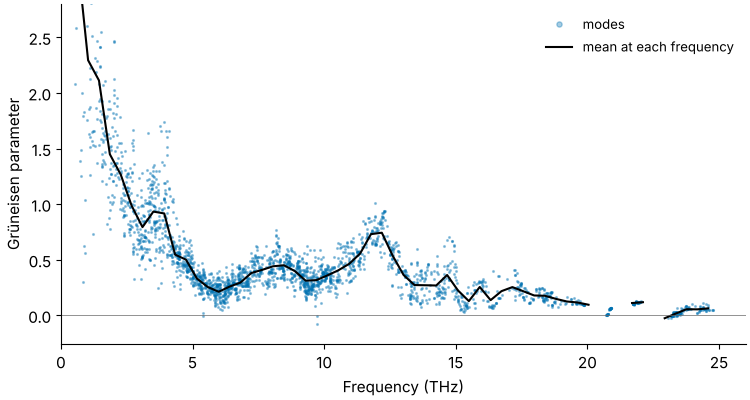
The volume Grüneisen parameters of 2,500 modes of S5 picked at random from the mesh, of which 23 lie outside the plot. A positive one softens as the crystal swells. Modes with a negative one hold 0.4% of the heat capacity at 300 K.

#### Expansion to first order

Warming at a fixed cell builds up a thermal pressure, positive in compression, whose slope with temperature is Σ c·γᵢ/V over the modes, where c is a mode's heat capacity. Letting the cell yield turns that into α = S·Σ c·γ/V. At 300 K, Cv = 2.4408 k per atom and V = 13.340 Å³ per atom, so Cv/V = 2.5261 MPa/K.

| Direction | γ, weighted by heat capacity | Thermal pressure's slope (MPa/K) | α (10⁻⁶/K) |
| --- | --- | --- | --- |
| xx | 0.461 | 1.164 | 3.19 |
| yy | 0.673 | 1.699 | 26.82 |
| zz | 0.553 | 1.397 | 48.32 |
| yz | 0.028 | 0.072 | −1.17 |
| xz | 0.029 | 0.074 | −13.95 |
| xy | −0.022 | −0.055 | −0.71 |

The first three add up to a volume coefficient of 78.3×10⁻⁶/K, and the shears are engineering strains. The tensor's principal values are 2.1, 26.8, 49.4×10⁻⁶/K. Zero-point motion alone swells the static cell by 1.11% in volume. The heat capacity at constant pressure adds T·V·α·C·α, which is 0.0335 k per atom at 300 K.

| T (K) | γ = αBV/Cv | α along a (10⁻⁶/K) | along b | along c | α volume | Volume over the static one (%) | Cp (J/(K mol of atoms)) |
| --- | --- | --- | --- | --- | --- | --- | --- |
| 30 | 1.865 | −0.71 | 5.83 | 13.93 | 20.70 | 1.138 | 1.600 |
| 40 | 1.531 | −0.80 | 8.09 | 18.85 | 28.32 | 1.163 | 2.667 |
| 50 | 1.304 | −0.75 | 10.04 | 22.81 | 34.67 | 1.194 | 3.836 |
| 75 | 0.979 | −0.41 | 14.03 | 29.60 | 46.44 | 1.297 | 6.850 |
| 100 | 0.821 | 0.13 | 17.18 | 33.84 | 54.68 | 1.424 | 9.630 |
| 125 | 0.733 | 0.73 | 19.65 | 36.73 | 60.80 | 1.568 | 12.017 |
| 150 | 0.677 | 1.29 | 21.57 | 38.82 | 65.46 | 1.726 | 14.012 |
| 200 | 0.613 | 2.17 | 24.19 | 41.61 | 71.84 | 2.071 | 17.031 |
| 250 | 0.577 | 2.77 | 25.80 | 43.32 | 75.79 | 2.441 | 19.111 |
| 300 | 0.556 | 3.16 | 26.82 | 44.44 | 78.33 | 2.827 | 20.573 |
| 350 | 0.541 | 3.44 | 27.50 | 45.19 | 80.05 | 3.223 | 21.627 |
| 400 | 0.531 | 3.63 | 27.98 | 45.72 | 81.25 | 3.626 | 22.408 |
| 450 | 0.524 | 3.77 | 28.32 | 46.11 | 82.12 | 4.035 | 23.002 |
| 500 | 0.519 | 3.87 | 28.57 | 46.40 | 82.76 | 4.447 | 23.468 |
| 600 | 0.512 | 4.01 | 28.91 | 46.79 | 83.64 | 5.279 | 24.146 |

Under 30 K the mesh is too coarse for the few modes that count. By 700 K the strain from warming has passed 1.7% in the mean or 3% in one direction, and a theory of first order gives no value.

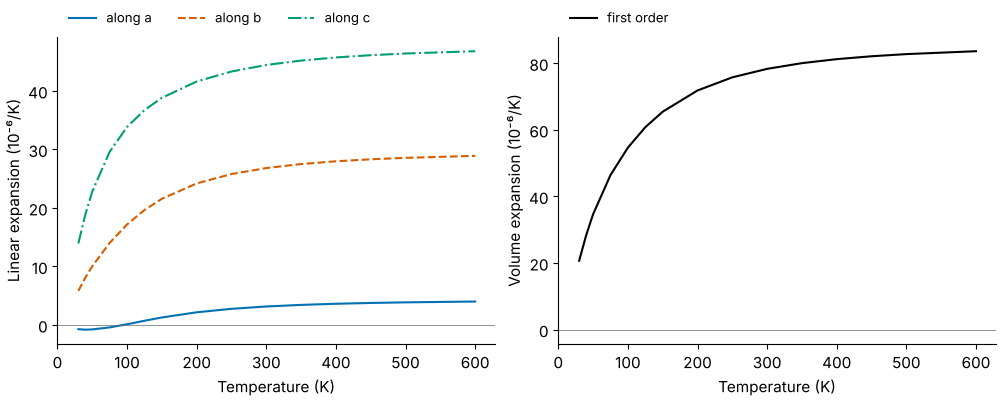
The coefficients of thermal expansion of S5, along the conventional cell's axes to first order (left) and of its volume (right). The first-order curves end before the strain from warming passes 1.7% in the mean or 3% in one direction.

#### The quasi-harmonic approximation over volume

At each of these volumes the cell's shape and the atoms were relaxed in the static potential, and the phonons were calculated again. Energies are in meV per atom, the static one being measured from the static minimum.

| Change (%) | Volume (Å³/atom) | Static energy | Static pressure (GPa) | Lowest mode (THz) | Mean (THz) | Phonons' free energy at 0 K | 300 K | 600 K | 900 K | In the fit |
| --- | --- | --- | --- | --- | --- | --- | --- | --- | --- | --- |
| −3.5 | 12.873 | 1.10 | 0.814 | 0.22 | 9.332 | 57.89 | 24.29 | −72.80 | −207.57 | yes |
| −2.0 | 13.073 | 0.33 | 0.419 | 0.20 | 9.280 | 57.57 | 23.56 | −74.14 | −209.55 | yes |
| −1.0 | 13.207 | 0.08 | 0.194 | 0.18 | 9.249 | 57.38 | 23.09 | −75.01 | −210.84 | yes |
| 0.0 | 13.340 | 0.00 | 0.001 | 0.15 | 9.221 | 57.20 | 22.66 | −75.82 | −212.03 | yes |
| 1.0 | 13.473 | 0.07 | −0.162 | 0.09 | 9.195 | 57.04 | 22.26 | −76.56 | −213.12 | yes |
| 2.0 | 13.607 | 0.26 | −0.290 | 0.10i | 9.174 | 56.91 | 21.91 | −77.22 | −214.09 | no |
| 3.5 | 13.807 | 0.71 | −0.417 | 0.21i | 9.151 | 56.77 | 21.54 | −77.88 | −215.05 | no |
| 5.0 | 14.007 | 1.24 | −0.462 | 0.35i | 9.141 | 56.71 | 21.33 | −78.27 | −215.61 | no |
| 7.0 | 14.274 | 2.03 | −0.455 | 0.40i | 9.139 | 56.69 | 21.24 | −78.45 | −215.87 | no |
| 9.5 | 14.607 | 2.50 | −0.230 | 0.34i | 9.169 | 56.88 | 21.66 | −77.68 | −214.74 | no |

Modes that are imaginary or under 0.1 THz are left out of the sums, and take their entropy with them. So the fit uses the longest run of volumes round the static one in which a real lowest mode keeps a third of its frequency, the share that is left out changes by under 0.05%, the cell relaxed, and the results lie on smooth curves.

Fewer than five volumes remain, or the least free energy lies outside them even at 0 K, so this route gives no value.

#### Error bars

The first-order calculation was repeated with a supercell of 208 atoms, a mesh of 8×4×4 and strains of ±1.0%. Its lowest mode is 0.08 THz. At 300 K the two runs give the following.

| Run | α along a (10⁻⁶/K) | along b | along c | α volume | γ = αBV/Cv | Static B (GPa) | Cp (J/(K mol of atoms)) | Entropy (J/(K mol of atoms)) |
| --- | --- | --- | --- | --- | --- | --- | --- | --- |
| Main | 3.16 | 26.82 | 44.44 | 78.33 | 0.56 | 17.92 | 20.57 | 23.29 |
| Repeated | 3.24 | 28.48 | 45.94 | 83.77 | 0.59 | 17.92 | 20.61 | 23.35 |

| Value | Source | Arithmetic | Change |
| --- | --- | --- | --- |
| Volume expansion, first order (10⁻⁶/K) | supercell, mesh and strain | 83.77 − 78.33 | 5.44 |
| Grüneisen parameter, αBV/Cv | supercell, mesh and strain | 0.59 − 0.56 | 0.03 |
| Cp (J/(K mol of atoms)) | supercell, mesh and strain | 20.61 − 20.57 | 0.04 |
| Cp (J/(K mol of atoms)) | the expansion's bar | 2 × 5.44/78.33 × 0.28, which is Cp − Cv | 0.04 |
| Vibrational entropy (J/(K mol of atoms)) | supercell, mesh and strain | 23.35 − 23.29 | 0.06 |
| Static bulk modulus (GPa) | supercell, mesh and strain | 17.92 − 17.92 | 0.00 |

A value's bar is the root of the sum of the squares of its changes, and at least one in the last place that is printed.

### The polymorph's values

| At 300 K | Value | Error bar | The bar covers |
| --- | --- | --- | --- |
| Volume expansion, first order (10⁻⁶/K) | 78.3 | ±5.4 | supercell, mesh and strain |
| Grüneisen parameter, αBV/Cv | 0.56 | ±0.03 | supercell, mesh and strain |
| Cp (J/(K mol of atoms)) | 20.57 | ±0.06 | supercell, mesh and strain; the expansion's bar |
| Vibrational entropy (J/(K mol of atoms)) | 23.29 | ±0.06 | supercell, mesh and strain |
| Static bulk modulus (GPa) | 17.9 | ±0.1 | supercell, mesh and strain |
| Cp (J/(g K)) | 0.737 | ±0.002 | supercell, mesh and strain; the expansion's bar |
| Debye temperature of the hot limit, from the mean square frequency (K) | 671 | not calculated | nothing |

The linear expansion of S5 at 300 K, to first order and in 10⁻⁶/K, is:

| Run | Along a | Along b | Along c | Least principal value | Middle | Greatest |
| --- | --- | --- | --- | --- | --- | --- |
| Main | 3.2 | 26.8 | 44.4 | 2.1 | 26.8 | 49.4 |
| Repeated with other settings | 3.2 | 28.5 | 45.9 | 0.2 | 28.4 | 55.1 |

As a test, six supercells were drawn from the harmonic phonons' own distribution of displacements, with zero-point motion. This is the rms force that the harmonic constants miss in them, as a share of the whole, at the first of 100, 300 and 600 K where it passes 40%. A large share need not shift an element's mean frequency much.

| T (K) | All atoms of S5 | F | V | Co |
| --- | --- | --- | --- | --- |
| 600 | 50% | 51% | 42% | 50% |

No bar covers anharmonicity beyond the quasi-harmonic level or the functional's error. For S5 the route over volume gave too little to compare with, so the expansion's bar lacks the two theories' difference, which may be its largest part. The potential has no spins, so magnetic order, its heat capacity and its coupling to the lattice are left out. In S5 50% of the rms force at 600 K isn't harmonic, so its values at that temperature and above are rough. No separate long-range electric term is added to the phonons, so the splitting of longitudinal from transverse optical modes is missing at Γ and rough near it. Values above room temperature assume that the phase survives. The electrons' heat capacity is left out.

## Inelastic neutron scattering of polymorph S5

The phonons here are calculated in the learned interatomic potential that was used for the structure search.

A neutron that creates a phonon loses that phonon's energy, so the scattering at each momentum transfer Q maps the spectrum. For one mode of angular frequency ω and eigenvector e, the strength is |Σ b·exp(−Q·U·Q/2)·(Q·e)/√m|²·(n + 1)·ħ/(2ω). Σ runs over the primitive cell's N atoms, b is the natural element's coherent scattering length in pymatgen's table, U the atom's mean square displacement, m its mass and n the mode's occupation. The dynamical matrix is taken at Q with the atoms' positions in its phases, so e already holds the phase factor through which the atoms interfere. S(Q, E) is the sum of the strengths in an energy bin, averaged over the directions of Q, and divided by N and by the bin's width. Modes under 0.1 THz are left out.

### Polymorph S5

The phonons are the learned potential's, from a supercell of 416 atoms. In each of 40 shells of Q, 0.25 1/Å thick, 100 vectors were drawn at random. The table gives S(Q, E) in thousandths of fm² per meV and atom, averaged over ranges of Q in 1/Å. Empty rows are skipped. Below the optical modes the scattering comes from few of the vectors, and is the least sure. Warming fills the low modes, but its thermal factor also weakens every one-phonon line, so the warm spectrum can lie under the cold one at high energies.

| Energy (meV) | 20 K, Q 0 to 2 | 20 K, Q 2 to 4 | 20 K, Q 4 to 6 | 20 K, Q 6 to 8 | 20 K, Q 8 to 10 | 300 K, Q 2 to 10 |
| --- | --- | --- | --- | --- | --- | --- |
| 0.0 to 2.6 | 1.0 | 15.0 | 55.6 | 63.5 | 77.6 | 266.9 |
| 2.6 to 5.2 | 1.5 | 23.3 | 63.9 | 101.5 | 137.7 | 196.0 |
| 5.2 to 7.8 | 2.7 | 42.0 | 98.6 | 160.2 | 213.9 | 199.5 |
| 7.8 to 10.4 | 1.7 | 35.0 | 84.7 | 134.4 | 179.5 | 136.3 |
| 10.4 to 13.0 | 1.7 | 30.9 | 72.7 | 123.8 | 164.2 | 109.3 |
| 13.0 to 15.6 | 2.1 | 32.6 | 78.8 | 131.4 | 175.0 | 109.6 |
| 15.6 to 18.2 | 1.5 | 24.8 | 60.3 | 105.0 | 138.3 | 84.6 |
| 18.2 to 20.8 | 1.9 | 28.1 | 68.4 | 119.5 | 162.7 | 90.5 |
| 20.8 to 23.4 | 1.4 | 20.8 | 50.9 | 88.8 | 123.8 | 64.5 |
| 23.4 to 26.0 | 2.4 | 23.2 | 57.1 | 98.3 | 137.7 | 62.6 |
| 26.0 to 28.6 | 2.5 | 19.0 | 48.3 | 84.5 | 114.9 | 50.1 |
| 28.6 to 31.2 | 2.1 | 14.0 | 34.4 | 62.2 | 86.4 | 36.7 |
| 31.2 to 33.8 | 1.8 | 11.6 | 28.4 | 49.6 | 72.3 | 30.2 |
| 33.8 to 36.4 | 1.9 | 10.8 | 27.7 | 48.3 | 70.6 | 27.9 |
| 36.4 to 39.0 | 2.8 | 13.1 | 33.7 | 61.0 | 83.9 | 28.3 |
| 39.0 to 41.6 | 2.8 | 11.9 | 31.3 | 55.9 | 81.9 | 27.1 |
| 41.6 to 44.2 | 1.6 | 7.5 | 20.3 | 36.4 | 52.5 | 18.9 |
| 44.2 to 46.8 | 1.0 | 5.2 | 13.2 | 24.3 | 34.5 | 12.5 |
| 46.8 to 49.4 | 0.6 | 3.4 | 8.7 | 16.2 | 23.0 | 8.7 |
| 49.4 to 52.0 | 0.4 | 3.1 | 8.2 | 13.8 | 20.3 | 7.8 |
| 52.0 to 54.6 | 0.5 | 3.4 | 8.8 | 15.0 | 22.5 | 8.4 |
| 54.6 to 57.2 | 0.6 | 3.7 | 9.8 | 17.2 | 25.8 | 9.1 |
| 57.2 to 59.8 | 0.6 | 3.2 | 8.5 | 13.5 | 19.8 | 7.2 |
| 59.8 to 62.4 | 0.8 | 4.2 | 10.6 | 18.2 | 29.1 | 10.0 |
| 62.4 to 65.0 | 0.6 | 3.3 | 8.6 | 14.4 | 22.4 | 7.4 |
| 65.0 to 67.6 | 0.4 | 2.0 | 4.8 | 8.9 | 13.9 | 4.8 |
| 67.6 to 70.2 | 0.3 | 1.2 | 3.0 | 4.9 | 7.5 | 2.6 |
| 70.2 to 72.8 | 0.5 | 1.7 | 4.7 | 8.8 | 13.8 | 4.5 |
| 72.8 to 75.4 | 0.3 | 1.0 | 2.7 | 4.9 | 7.0 | 2.5 |
| 75.4 to 78.0 | 0.8 | 2.4 | 6.3 | 11.5 | 18.8 | 6.2 |
| 78.0 to 80.6 | 0.3 | 0.8 | 2.5 | 3.8 | 6.8 | 2.2 |
| 80.6 to 83.2 | 0.4 | 0.8 | 2.2 | 4.2 | 7.0 | 2.2 |
| 83.2 to 85.8 | 0.1 | 0.4 | 1.2 | 2.0 | 2.5 | 0.5 |
| 85.8 to 88.4 | 0.3 | 1.1 | 3.0 | 5.2 | 7.6 | 1.5 |
| 88.4 to 91.0 | 0.2 | 1.3 | 3.0 | 5.5 | 7.8 | 1.7 |
| 91.0 to 93.6 | 0.0 | 0.0 | 0.1 | 0.4 | 0.4 | 0.1 |
| 93.6 to 96.2 | 0.1 | 0.5 | 1.2 | 1.9 | 2.8 | 0.5 |
| 96.2 to 98.8 | 0.3 | 1.8 | 4.5 | 7.7 | 10.6 | 1.9 |
| 98.8 to 101.4 | 0.1 | 0.6 | 1.5 | 2.4 | 3.2 | 0.6 |
| 101.4 to 104.0 | 0.0 | 0.3 | 0.7 | 1.3 | 1.9 | 0.3 |

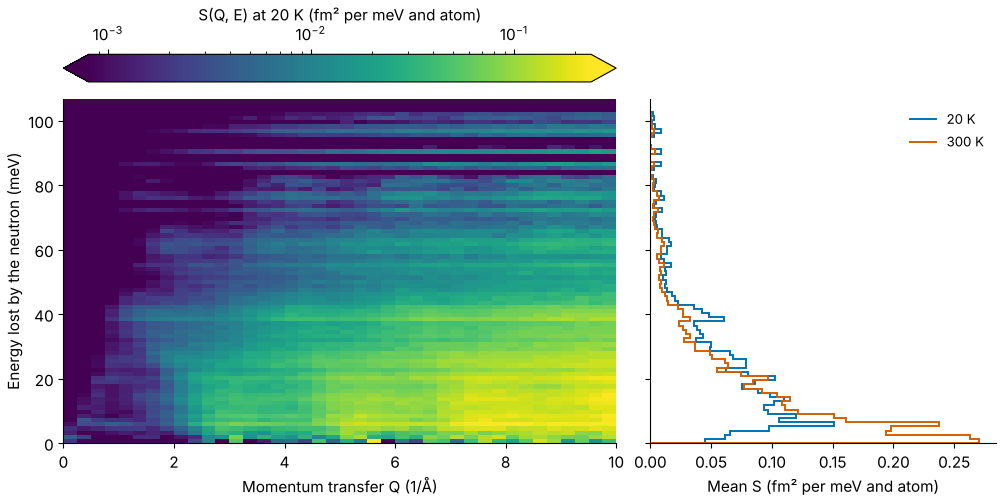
The coherent one-phonon scattering by a powder of S5 at 20 K (left, on a logarithmic scale), and its mean over Q from 2 to 10 1/Å at two temperatures (right). The speckle comes from sampling 100 vectors in each shell of Q.

These are the peaks of the mean spectrum at 20 K. A peak is a bin, 1.30 meV wide, that stands over three combined standard errors above the dip between it and any higher one. The search starts after the first bin that lies wholly above 0.1 THz, and at most the ten highest are listed.

| Energy (meV) | THz | S (fm² per meV and atom) | Standard error of S over ten batches of directions |
| --- | --- | --- | --- |
| 5.9 | 1.42 | 0.1513 | ±0.0045 |
| 8.5 | 2.04 | 0.1197 | ±0.0016 |
| 13.7 | 3.30 | 0.1102 | ±0.0013 |
| 20.2 | 4.87 | 0.1029 | ±0.0013 |
| 25.4 | 6.13 | 0.0791 | ±0.0006 |
| 33.2 | 8.02 | 0.0437 | ±0.0006 |
| 38.4 | 9.28 | 0.0603 | ±0.0008 |
| 55.3 | 13.36 | 0.0171 | ±0.0001 |
| 61.8 | 14.94 | 0.0173 | ±0.0004 |
| 76.1 | 18.40 | 0.0110 | ±0.0003 |

### Limits

As a test, six supercells were drawn from the harmonic phonons' own distribution of displacements, with zero-point motion. This is the rms force that the harmonic constants miss in them, as a share of the whole, at the first of 100, 300 and 600 K where it passes 40%. A large share need not shift an element's mean frequency much.

| T (K) | All atoms of S5 | F | V | Co |
| --- | --- | --- | --- | --- |
| 600 | 50% | 51% | 42% | 50% |

The bars cover the sampling alone. Incoherent scattering, absorption, scattering by several phonons and the modes' widths are left out, as is which Q and E an instrument can reach. In S5 50% of the rms force at 600 K isn't harmonic, so its values at that temperature and above are rough. No separate long-range electric term is added to the phonons, so the splitting of longitudinal from transverse optical modes is missing at Γ and rough near it. The potential has no spins, and magnetic scattering is left out.

## Powder patterns and thermal motion of polymorph S5

DFT here is VASP in r²SCAN+rVV10.

The phonons here are calculated in the learned interatomic potential that was used for the structure search.

A powder pattern is how a laboratory would recognise the phase. The lines' places follow from the cell by Bragg's law, λ = 2d sin θ, and their strengths from the structure factor F = Σ f·exp(−2π² g·U·g)·exp(2πi g·r), summed over the atoms. Here g is the reciprocal vector of length 1/d, r an atom's place, U its tensor of mean square displacements, and f its scattering strength. For X-rays f starts at the atomic number and falls with sin θ/λ, and for neutrons it's a fixed length, which doesn't grow with the atomic number. Both come from standard tables for neutral, natural atoms. The wavelength is set to λ = 1.5406 Å (copper Kα₁) throughout.

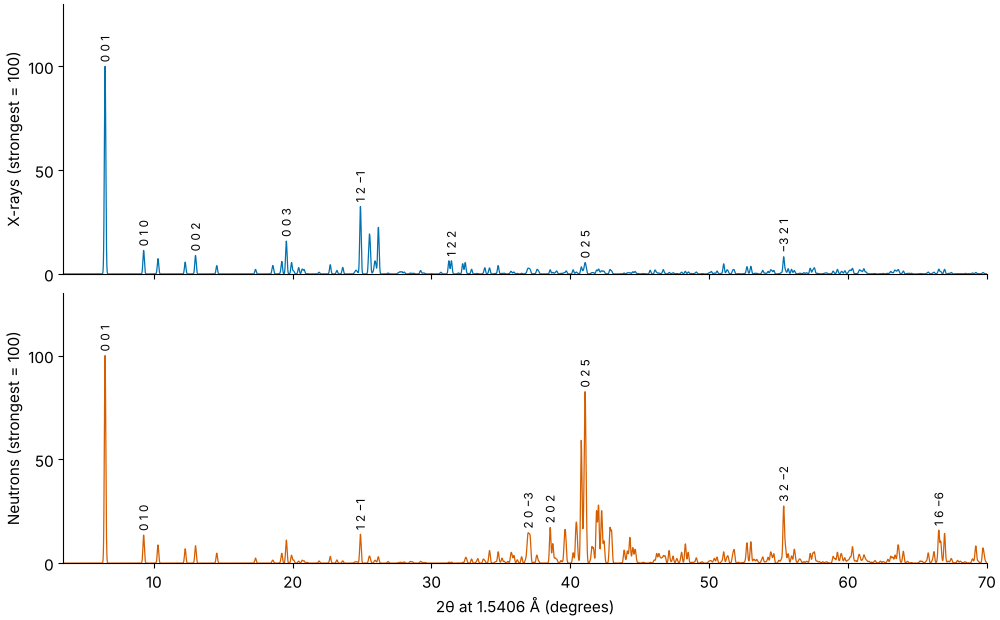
The calculated powder pattern of S5, for X-rays (top) and neutrons (bottom). Lines are given a full width of 0.12°, and some strong peaks are labelled, in the conventional cell of S5, by the reflection that adds the most at their top.

### Polymorph S5

DFT's static cell, in P1, has a = 5.290, b = 9.603 and c = 13.772 Å, with α = 100.5°, β = 98.6° and γ = 90.0°. The thermal strain comes from the learned potential's phonons in twelve strained cells. To first order it is the elastic compliance times Σ E·γ/V, where E is a mode's energy with its zero-point part, γ its Grüneisen tensor and V the volume. At 300 K that gives 0.17%, 0.99% and 1.55% along a, b and c. The cell then has a = 5.299, b = 9.698 and c = 13.985 Å, with α = 100.4°, β = 98.3° and γ = 90.0°, which is 2.8% larger in volume. The fractional coordinates are left as DFT's.

#### Thermal motion

An atom of mass m has U = Σ E·e·e*/(m·ω²), averaged over the mesh's wave vectors and summed over the branches, where E is a mode's energy with its zero-point part and e the atom's part of its eigenvector. These come from the learned potential's harmonic phonons, on a mesh of 12×6×4. A finite mesh misses a little of the longest waves' motion. At 300 K the distinct sites have the following, in Å², with B = 8π²U for the mean.

| Element and Wyckoff letter | x | y | z | Least U | Middle | Greatest | Mean U | B |
| --- | --- | --- | --- | --- | --- | --- | --- | --- |
| F a | 0.2661 | 0.1687 | 0.4034 | 0.0076 | 0.0147 | 0.0219 | 0.0147 | 1.16 |
| F a | 0.8634 | 0.4776 | 0.3269 | 0.0076 | 0.0156 | 0.0215 | 0.0149 | 1.18 |
| F a | 0.1540 | 0.4380 | 0.4900 | 0.0114 | 0.0177 | 0.0204 | 0.0165 | 1.30 |
| F a | 0.1029 | 0.0881 | 0.0633 | 0.0074 | 0.0144 | 0.0242 | 0.0153 | 1.21 |
| F a | 0.2575 | 0.3566 | 0.1254 | 0.0079 | 0.0155 | 0.0238 | 0.0158 | 1.24 |
| F a | 0.5041 | 0.1500 | 0.8628 | 0.0172 | 0.0387 | 0.0564 | 0.0374 | 2.95 |
| F a | 0.3686 | 0.3413 | 0.7637 | 0.0190 | 0.0543 | 0.0630 | 0.0454 | 3.59 |
| F a | 0.3895 | 0.8939 | 0.9621 | 0.0141 | 0.0180 | 0.0269 | 0.0197 | 1.56 |
| F a | 0.4590 | 0.1022 | 0.2337 | 0.0120 | 0.0142 | 0.0163 | 0.0142 | 1.12 |
| F a | 0.5288 | 0.7948 | 0.5777 | 0.0126 | 0.0154 | 0.0225 | 0.0169 | 1.33 |
| F a | 0.7664 | 0.2425 | 0.4038 | 0.0084 | 0.0141 | 0.0222 | 0.0149 | 1.17 |
| F a | 0.9450 | 0.9824 | 0.6652 | 0.0163 | 0.0316 | 0.0446 | 0.0308 | 2.43 |
| F a | 0.3572 | 0.3910 | 0.3188 | 0.0081 | 0.0150 | 0.0210 | 0.0147 | 1.16 |
| F a | 0.7582 | 0.4167 | 0.1317 | 0.0072 | 0.0158 | 0.0219 | 0.0149 | 1.18 |
| F a | 0.6022 | 0.1457 | 0.0624 | 0.0084 | 0.0140 | 0.0242 | 0.0155 | 1.23 |
| F a | 0.8249 | 0.2477 | 0.7684 | 0.0182 | 0.0585 | 0.0756 | 0.0508 | 4.01 |
| F a | 0.8851 | 0.2878 | 0.9609 | 0.0170 | 0.0194 | 0.0287 | 0.0217 | 1.71 |
| F a | 0.0021 | 0.9787 | 0.8670 | 0.0173 | 0.0320 | 0.0459 | 0.0317 | 2.51 |
| F a | 0.9581 | 0.2215 | 0.2332 | 0.0128 | 0.0146 | 0.0163 | 0.0146 | 1.15 |
| F a | 0.0291 | 0.7057 | 0.5770 | 0.0121 | 0.0155 | 0.0224 | 0.0167 | 1.32 |
| F a | 0.2572 | 0.6637 | 0.4049 | 0.0076 | 0.0129 | 0.0210 | 0.0138 | 1.09 |
| F a | 0.8568 | 0.9758 | 0.3193 | 0.0073 | 0.0150 | 0.0200 | 0.0141 | 1.11 |
| F a | 0.1214 | 0.9180 | 0.4845 | 0.0107 | 0.0145 | 0.0164 | 0.0139 | 1.10 |
| F a | 0.1031 | 0.5835 | 0.0538 | 0.0074 | 0.0143 | 0.0232 | 0.0150 | 1.18 |
| F a | 0.2590 | 0.8530 | 0.1319 | 0.0080 | 0.0151 | 0.0203 | 0.0145 | 1.14 |
| F a | 0.8785 | 0.7345 | 0.7646 | 0.0158 | 0.0379 | 0.0648 | 0.0395 | 3.12 |
| F a | 0.3300 | 0.8398 | 0.7707 | 0.0173 | 0.0376 | 0.0505 | 0.0351 | 2.78 |
| F a | 0.7471 | 0.4846 | 0.8740 | 0.0188 | 0.0405 | 0.0443 | 0.0345 | 2.73 |
| F a | 0.4516 | 0.6063 | 0.2278 | 0.0115 | 0.0148 | 0.0162 | 0.0142 | 1.12 |
| F a | 0.6521 | 0.0176 | 0.4904 | 0.0107 | 0.0169 | 0.0199 | 0.0158 | 1.25 |
| F a | 0.7569 | 0.7483 | 0.4051 | 0.0083 | 0.0120 | 0.0192 | 0.0132 | 1.04 |
| F a | 0.6209 | 0.5354 | 0.4849 | 0.0102 | 0.0160 | 0.0170 | 0.0144 | 1.14 |
| F a | 0.3636 | 0.8939 | 0.3264 | 0.0082 | 0.0147 | 0.0205 | 0.0144 | 1.14 |
| F a | 0.7585 | 0.9100 | 0.1258 | 0.0071 | 0.0155 | 0.0219 | 0.0148 | 1.17 |
| F a | 0.6032 | 0.6449 | 0.0539 | 0.0082 | 0.0137 | 0.0224 | 0.0148 | 1.17 |
| F a | 0.2571 | 0.6526 | 0.8746 | 0.0184 | 0.0352 | 0.0445 | 0.0327 | 2.58 |
| F a | 0.9254 | 0.7879 | 0.9564 | 0.0141 | 0.0188 | 0.0285 | 0.0204 | 1.61 |
| F a | 0.4213 | 0.3875 | 0.9559 | 0.0155 | 0.0200 | 0.0278 | 0.0211 | 1.67 |
| F a | 0.9517 | 0.7131 | 0.2278 | 0.0119 | 0.0144 | 0.0153 | 0.0139 | 1.09 |
| F a | 0.4375 | 0.5650 | 0.6678 | 0.0190 | 0.0339 | 0.0438 | 0.0322 | 2.55 |
| V a | 0.6214 | 0.3126 | 0.8489 | 0.0146 | 0.0200 | 0.0315 | 0.0220 | 1.74 |
| V a | 0.1280 | 0.8112 | 0.8508 | 0.0122 | 0.0204 | 0.0237 | 0.0188 | 1.48 |
| Co a | 0.5552 | 0.5631 | 0.3530 | 0.0067 | 0.0072 | 0.0143 | 0.0094 | 0.74 |
| Co a | 0.9293 | 0.2514 | 0.0956 | 0.0066 | 0.0080 | 0.0167 | 0.0104 | 0.82 |
| Co a | 0.8419 | 0.8716 | 0.5535 | 0.0103 | 0.0114 | 0.0160 | 0.0126 | 0.99 |
| Co a | 0.0616 | 0.3209 | 0.3659 | 0.0065 | 0.0069 | 0.0157 | 0.0097 | 0.77 |
| Co a | 0.4308 | 0.0003 | 0.0970 | 0.0070 | 0.0075 | 0.0138 | 0.0095 | 0.75 |
| Co a | 0.5621 | 0.0709 | 0.3664 | 0.0062 | 0.0073 | 0.0136 | 0.0090 | 0.71 |
| Co a | 0.9338 | 0.7485 | 0.0878 | 0.0067 | 0.0079 | 0.0144 | 0.0096 | 0.76 |
| Co a | 0.3439 | 0.6163 | 0.5551 | 0.0107 | 0.0114 | 0.0185 | 0.0135 | 1.07 |
| Co a | 0.0563 | 0.8215 | 0.3531 | 0.0064 | 0.0077 | 0.0131 | 0.0091 | 0.72 |
| Co a | 0.4332 | 0.4978 | 0.0872 | 0.0069 | 0.0077 | 0.0160 | 0.0102 | 0.80 |

| T (K) | Mean U of F | Mean U of V | Mean U of Co |
| --- | --- | --- | --- |
| 0 | 0.0046 | 0.0024 | 0.0017 |
| 100 | 0.0084 | 0.0073 | 0.0039 |
| 200 | 0.0145 | 0.0138 | 0.0070 |
| 300 | 0.0210 | 0.0204 | 0.0103 |
| 400 | 0.0276 | 0.0271 | 0.0136 |
| 600 | 0.0410 | 0.0404 | 0.0203 |
| 900 | 0.0612 | 0.0606 | 0.0303 |

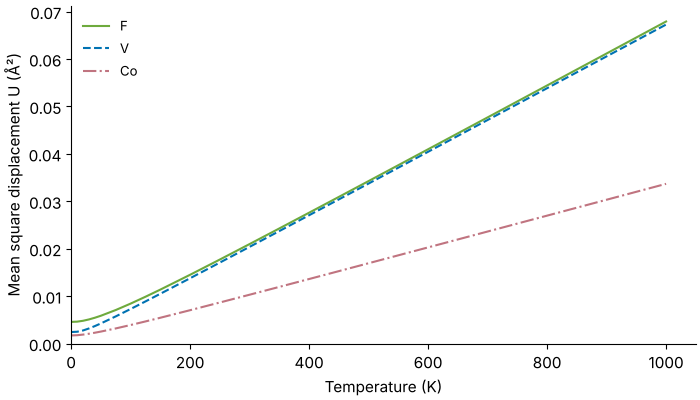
The harmonic mean square displacement along one direction in S5, averaged over directions and over each element's atoms. What remains at 0 K is zero-point motion.

#### The strongest X-ray line, worked through

For 0 0 1, d = 13.6060 Å, so 2θ = 6.49° and sin θ/λ = 0.0367 per Å. Each element's sum is over its atoms in the calculated cell of 52, and holds their phases and thermal factors.

| Element | f (electrons) | Sum, real part | Imaginary part |
| --- | --- | --- | --- |
| F | 8.90 | 2.165 | 3.875 |
| V | 22.56 | 1.172 | −1.617 |
| Co | 26.63 | −1.072 | 4.593 |

Adding f times each sum gives |F| = 121.5 electrons. The line's strength is |F|² times the number of equivalent reflections, 2, times the Lorentz and polarisation factor (1 + cos²2θ)/(sin²θ·cos θ) = 621.0. Neutrons have the same form without the factor 1 + cos²2θ.

#### Lines

From 2θ = 3.1° to 70°, 200 distinct reflections reach 1% of the strongest for X-rays or for neutrons. These are the 150 strongest. Reflections that overlap are listed apart.

| h k l | d (Å) | 2θ (°) | Equivalents | X-ray F (electrons) | X-ray strength (strongest = 100) | Neutron F (fm) | Neutron strength (strongest = 100) |
| --- | --- | --- | --- | --- | --- | --- | --- |
| 0 0 1 | 13.6060 | 6.49 | 2 | 121.5 | 100.0 | 35.2 | 100.0 |
| 0 1 0 | 9.5346 | 9.27 | 2 | 58.5 | 11.3 | 18.4 | 13.5 |
| 0 1 −1 | 8.5799 | 10.30 | 2 | 52.5 | 7.4 | 16.5 | 8.7 |
| 0 1 1 | 7.2132 | 12.26 | 2 | 55.0 | 5.7 | 17.4 | 6.9 |
| 0 0 2 | 6.8030 | 13.00 | 2 | 73.0 | 8.9 | 20.3 | 8.4 |
| 0 1 −2 | 6.0890 | 14.54 | 2 | 54.8 | 4.0 | 17.2 | 4.8 |
| 0 1 2 | 5.1136 | 17.33 | 2 | 48.3 | 2.2 | 14.6 | 2.4 |
| 0 2 −1 | 4.7800 | 18.55 | 2 | 54.5 | 2.4 | 9.7 | 1.0 |
| 0 2 0 | 4.7673 | 18.60 | 2 | 52.1 | 2.2 | 8.2 | 0.7 |
| 1 1 −1 | 4.6150 | 19.22 | 2 | 89.6 | 6.0 | 22.5 | 4.8 |
| 1 1 0 | 4.5416 | 19.53 | 2 | 102.0 | 7.6 | 23.4 | 5.0 |
| 0 0 3 | 4.5353 | 19.56 | 2 | 110.4 | 8.8 | 26.8 | 6.5 |
| −1 1 1 | 4.4536 | 19.92 | 2 | 88.7 | 5.5 | 20.8 | 3.8 |
| 1 −1 1 | 4.3432 | 20.43 | 2 | 68.0 | 3.1 | 10.8 | 1.0 |
| 0 2 −2 | 4.2900 | 20.69 | 2 | 59.5 | 2.3 | 13.1 | 1.4 |
| 0 2 1 | 4.2626 | 20.82 | 2 | 57.1 | 2.1 | 11.6 | 1.1 |
| −1 1 2 | 3.9126 | 22.71 | 2 | 91.5 | 4.4 | 21.9 | 3.3 |
| 0 1 3 | 3.8329 | 23.19 | 2 | 57.4 | 1.7 | 15.4 | 1.5 |
| 1 −1 2 | 3.7658 | 23.61 | 2 | 80.0 | 3.1 | 13.3 | 1.1 |
| 1 2 −1 | 3.5756 | 24.88 | 2 | 194.3 | 16.6 | 35.1 | 7.0 |
| 1 −2 0 | 3.5753 | 24.88 | 2 | 190.7 | 16.0 | 34.8 | 6.9 |
| 1 −2 1 | 3.4898 | 25.50 | 2 | 176.3 | 12.9 | 20.7 | 2.3 |
| 1 2 0 | 3.4801 | 25.58 | 2 | 168.5 | 11.8 | 19.4 | 2.0 |
| 1 2 −2 | 3.4366 | 25.91 | 2 | 102.2 | 4.2 | 13.6 | 1.0 |
| −1 2 1 | 3.4269 | 25.98 | 2 | 99.2 | 3.9 | 12.8 | 0.9 |
| 0 0 4 | 3.4015 | 26.18 | 2 | 234.2 | 21.6 | 22.5 | 2.6 |
| 1 1 −4 | 3.0545 | 29.21 | 2 | 72.1 | 1.6 | 14.1 | 0.8 |
| 1 −2 3 | 2.8596 | 31.25 | 2 | 151.6 | 6.2 | 11.2 | 0.5 |
| 1 2 2 | 2.8435 | 31.44 | 2 | 154.2 | 6.3 | 11.8 | 0.5 |
| 1 2 −4 | 2.7736 | 32.25 | 2 | 139.8 | 4.9 | 10.1 | 0.4 |
| −1 2 3 | 2.7586 | 32.43 | 2 | 142.1 | 5.0 | 9.1 | 0.3 |
| 1 3 −1 | 2.7578 | 32.44 | 2 | 36.3 | 0.3 | 21.7 | 1.6 |
| 0 0 5 | 2.7212 | 32.89 | 2 | 93.8 | 2.1 | 23.4 | 1.8 |
| 1 3 0 | 2.6856 | 33.34 | 2 | 21.5 | 0.1 | 25.4 | 2.1 |
| −1 3 1 | 2.6548 | 33.73 | 2 | 33.6 | 0.3 | 23.9 | 1.8 |
| 2 0 −1 | 2.6466 | 33.84 | 2 | 114.3 | 3.0 | 19.2 | 1.2 |
| 2 0 0 | 2.6208 | 34.19 | 2 | 109.0 | 2.6 | 42.7 | 5.7 |
| 2 0 −2 | 2.5757 | 34.80 | 2 | 134.7 | 3.9 | 39.8 | 4.8 |
| 1 −2 4 | 2.5112 | 35.73 | 2 | 66.0 | 0.9 | 33.0 | 3.1 |
| 2 0 1 | 2.5061 | 35.80 | 2 | 35.9 | 0.3 | 29.8 | 2.6 |
| 1 2 3 | 2.4966 | 35.94 | 2 | 62.4 | 0.8 | 34.8 | 3.5 |
| 2 −1 1 | 2.4600 | 36.50 | 2 | 30.6 | 0.2 | 28.0 | 2.2 |
| 1 −3 3 | 2.4416 | 36.78 | 2 | 33.9 | 0.2 | 24.4 | 1.6 |
| 1 2 −5 | 2.4335 | 36.91 | 2 | 92.3 | 1.6 | 57.3 | 8.9 |
| 2 0 −3 | 2.4288 | 36.98 | 2 | 95.1 | 1.7 | 56.4 | 8.6 |
| 0 4 −1 | 2.4244 | 37.05 | 2 | 83.8 | 1.3 | 50.0 | 6.8 |
| −1 2 4 | 2.4201 | 37.12 | 2 | 88.7 | 1.5 | 58.7 | 9.3 |
| 1 3 −4 | 2.3918 | 37.58 | 2 | 31.8 | 0.2 | 24.8 | 1.6 |
| 2 0 2 | 2.3334 | 38.55 | 2 | 107.7 | 2.0 | 82.7 | 17.2 |
| 2 −2 0 | 2.3234 | 38.73 | 2 | 39.5 | 0.3 | 42.8 | 4.6 |
| 2 2 −1 | 2.3220 | 38.75 | 2 | 39.6 | 0.3 | 44.8 | 5.0 |
| 2 −2 1 | 2.2748 | 39.59 | 2 | 38.8 | 0.2 | 62.7 | 9.4 |
| 2 2 0 | 2.2708 | 39.66 | 2 | 41.2 | 0.3 | 64.6 | 10.0 |
| 2 0 −4 | 2.2411 | 40.21 | 2 | 112.8 | 2.0 | 46.4 | 5.0 |
| 2 2 −3 | 2.2308 | 40.40 | 2 | 52.4 | 0.4 | 70.1 | 11.4 |
| −2 2 2 | 2.2268 | 40.48 | 2 | 55.6 | 0.5 | 70.2 | 11.4 |
| 2 1 2 | 2.2224 | 40.56 | 2 | 24.3 | 0.1 | 28.4 | 1.8 |
| 0 2 −6 | 2.2105 | 40.79 | 2 | 148.7 | 3.3 | 160.3 | 58.5 |
| 1 −2 5 | 2.2050 | 40.89 | 2 | 72.0 | 0.8 | 49.5 | 5.5 |
| 1 −4 1 | 2.2016 | 40.96 | 2 | 75.1 | 0.8 | 63.8 | 9.2 |
| 1 4 −1 | 2.1992 | 41.01 | 2 | 64.3 | 0.6 | 55.0 | 6.8 |
| 0 2 5 | 2.1968 | 41.05 | 2 | 151.2 | 3.4 | 161.7 | 58.8 |
| 1 4 −2 | 2.1949 | 41.09 | 2 | 88.8 | 1.2 | 82.1 | 15.1 |
| 1 2 4 | 2.1926 | 41.14 | 2 | 74.2 | 0.8 | 49.1 | 5.4 |
| 1 −4 0 | 2.1923 | 41.14 | 2 | 89.6 | 1.2 | 82.7 | 15.3 |
| 2 −2 2 | 2.1716 | 41.55 | 2 | 65.2 | 0.6 | 58.2 | 7.4 |
| 2 2 1 | 2.1657 | 41.67 | 2 | 64.5 | 0.6 | 55.5 | 6.7 |
| 1 −4 2 | 2.1549 | 41.89 | 2 | 114.3 | 1.9 | 106.5 | 24.6 |
| 1 4 0 | 2.1480 | 42.03 | 2 | 120.0 | 2.0 | 110.9 | 26.5 |
| 0 4 −4 | 2.1450 | 42.09 | 2 | 65.6 | 0.6 | 29.3 | 1.9 |
| 1 2 −6 | 2.1392 | 42.21 | 2 | 57.3 | 0.5 | 31.4 | 2.1 |
| 2 0 3 | 2.1373 | 42.25 | 2 | 56.0 | 0.4 | 85.0 | 15.4 |
| 1 4 −3 | 2.1359 | 42.28 | 2 | 63.7 | 0.6 | 61.6 | 8.1 |
| 0 4 2 | 2.1313 | 42.38 | 2 | 70.0 | 0.7 | 27.4 | 1.6 |
| −1 4 1 | 2.1290 | 42.42 | 2 | 59.3 | 0.5 | 57.8 | 7.1 |
| −1 2 5 | 2.1278 | 42.45 | 2 | 58.3 | 0.5 | 35.8 | 2.7 |
| 2 2 −4 | 2.1087 | 42.85 | 2 | 108.9 | 1.6 | 86.4 | 15.5 |
| −2 2 3 | 2.1031 | 42.97 | 2 | 102.4 | 1.4 | 83.8 | 14.6 |
| 1 −4 3 | 2.0619 | 43.87 | 2 | 59.1 | 0.4 | 53.4 | 5.7 |
| 1 4 1 | 2.0518 | 44.10 | 2 | 54.7 | 0.4 | 51.2 | 5.2 |
| 2 0 −5 | 2.0434 | 44.29 | 2 | 49.8 | 0.3 | 76.3 | 11.5 |
| 1 4 −4 | 2.0344 | 44.50 | 2 | 38.8 | 0.2 | 34.9 | 2.4 |
| 2 −2 3 | 2.0342 | 44.50 | 2 | 82.2 | 0.8 | 50.0 | 4.9 |
| 2 2 2 | 2.0275 | 44.66 | 2 | 81.4 | 0.8 | 49.7 | 4.8 |
| −1 4 2 | 2.0245 | 44.73 | 2 | 38.0 | 0.2 | 34.1 | 2.2 |
| 0 4 −5 | 1.9815 | 45.75 | 2 | 123.2 | 1.8 | 14.3 | 0.4 |
| 0 4 3 | 1.9671 | 46.11 | 2 | 125.8 | 1.8 | 16.1 | 0.5 |
| 2 2 −5 | 1.9625 | 46.22 | 2 | 61.5 | 0.4 | 48.1 | 4.2 |
| −2 2 4 | 1.9563 | 46.38 | 2 | 64.3 | 0.5 | 48.8 | 4.3 |
| 1 −2 6 | 1.9478 | 46.59 | 2 | 41.5 | 0.2 | 33.2 | 2.0 |
| 0 0 7 | 1.9437 | 46.69 | 2 | 127.2 | 1.8 | 37.1 | 2.5 |
| 1 −4 4 | 1.9394 | 46.80 | 2 | 36.1 | 0.1 | 34.4 | 2.1 |
| 1 4 2 | 1.9277 | 47.11 | 2 | 30.9 | 0.1 | 31.1 | 1.7 |
| 0 2 −7 | 1.9272 | 47.12 | 2 | 75.6 | 0.6 | 49.6 | 4.3 |
| 0 2 6 | 1.9164 | 47.40 | 2 | 72.6 | 0.6 | 43.8 | 3.4 |
| 1 2 −7 | 1.8932 | 48.02 | 2 | 89.6 | 0.8 | 53.9 | 5.0 |
| −1 2 6 | 1.8837 | 48.27 | 2 | 90.0 | 0.8 | 53.0 | 4.8 |
| 2 −2 4 | 1.8829 | 48.30 | 2 | 66.3 | 0.5 | 52.6 | 4.7 |
| 2 2 3 | 1.8760 | 48.49 | 2 | 65.5 | 0.4 | 53.4 | 4.8 |
| 2 0 −6 | 1.8548 | 49.08 | 2 | 97.0 | 0.9 | 39.4 | 2.6 |
| 2 2 −6 | 1.8101 | 50.37 | 2 | 55.7 | 0.3 | 35.5 | 2.0 |
| −2 2 5 | 1.8039 | 50.56 | 2 | 52.4 | 0.3 | 32.2 | 1.6 |
| 2 4 −2 | 1.7878 | 51.05 | 2 | 163.2 | 2.4 | 41.7 | 2.7 |
| 2 −4 0 | 1.7877 | 51.05 | 2 | 164.9 | 2.5 | 42.0 | 2.7 |
| 2 4 −3 | 1.7667 | 51.70 | 2 | 125.0 | 1.4 | 45.7 | 3.2 |
| −2 4 1 | 1.7640 | 51.78 | 2 | 117.3 | 1.2 | 44.3 | 3.0 |
| 2 0 5 | 1.7628 | 51.82 | 2 | 85.0 | 0.6 | 46.8 | 3.3 |
| 1 −2 7 | 1.7348 | 52.72 | 2 | 200.4 | 3.4 | 77.4 | 8.8 |
| 1 2 6 | 1.7263 | 53.00 | 2 | 205.9 | 3.5 | 81.1 | 9.5 |
| 0 0 8 | 1.7007 | 53.86 | 2 | 137.8 | 1.5 | 36.5 | 1.9 |
| 1 2 −8 | 1.6896 | 54.25 | 2 | 120.9 | 1.2 | 42.9 | 2.6 |
| 2 −4 3 | 1.6845 | 54.42 | 2 | 131.4 | 1.4 | 52.0 | 3.8 |
| −1 2 7 | 1.6818 | 54.52 | 2 | 121.1 | 1.1 | 41.6 | 2.4 |
| 2 4 1 | 1.6779 | 54.65 | 2 | 138.5 | 1.5 | 54.9 | 4.2 |
| 3 2 −2 | 1.6581 | 55.37 | 2 | 231.1 | 4.0 | 99.4 | 13.4 |
| −3 2 1 | 1.6580 | 55.37 | 2 | 232.4 | 4.1 | 98.3 | 13.1 |
| 3 −2 0 | 1.6550 | 55.48 | 2 | 107.1 | 0.9 | 52.0 | 3.6 |
| 3 2 −1 | 1.6540 | 55.51 | 2 | 101.5 | 0.8 | 48.3 | 3.1 |
| 2 4 −5 | 1.6489 | 55.70 | 2 | 165.5 | 2.0 | 48.4 | 3.1 |
| −2 4 3 | 1.6426 | 55.93 | 2 | 174.2 | 2.2 | 50.8 | 3.4 |
| 3 2 −3 | 1.6379 | 56.11 | 2 | 108.9 | 0.9 | 47.4 | 3.0 |
| −3 2 2 | 1.6368 | 56.15 | 2 | 105.3 | 0.8 | 51.5 | 3.5 |
| 2 −4 4 | 1.6071 | 57.28 | 2 | 198.2 | 2.7 | 60.5 | 4.7 |
| 2 0 6 | 1.6024 | 57.46 | 2 | 159.0 | 1.8 | 59.1 | 4.5 |
| 2 4 2 | 1.5995 | 57.58 | 2 | 193.7 | 2.6 | 59.2 | 4.5 |
| 2 4 −6 | 1.5661 | 58.93 | 2 | 140.2 | 1.3 | 49.6 | 3.0 |
| −2 4 4 | 1.5589 | 59.23 | 2 | 133.3 | 1.2 | 47.8 | 2.8 |
| 1 −2 8 | 1.5583 | 59.25 | 2 | 127.5 | 1.1 | 45.4 | 2.5 |
| 0 6 −4 | 1.5527 | 59.49 | 2 | 55.4 | 0.2 | 38.1 | 1.8 |
| 1 2 7 | 1.5513 | 59.54 | 2 | 122.2 | 1.0 | 44.7 | 2.4 |
| 0 6 1 | 1.5462 | 59.76 | 2 | 57.5 | 0.2 | 40.2 | 1.9 |
| 2 0 −8 | 1.5331 | 60.32 | 2 | 180.6 | 2.0 | 74.3 | 6.5 |
| 1 2 −9 | 1.5208 | 60.86 | 2 | 146.6 | 1.3 | 39.1 | 1.8 |
| −1 2 8 | 1.5143 | 61.15 | 2 | 146.2 | 1.3 | 39.4 | 1.8 |
| 2 4 −7 | 1.4769 | 62.87 | 2 | 69.0 | 0.3 | 39.3 | 1.7 |
| 1 −6 4 | 1.4726 | 63.08 | 2 | 142.1 | 1.1 | 53.6 | 3.2 |
| −2 4 5 | 1.4694 | 63.23 | 2 | 63.2 | 0.2 | 38.5 | 1.6 |
| 1 6 1 | 1.4660 | 63.40 | 2 | 145.3 | 1.2 | 55.9 | 3.4 |
| 2 0 7 | 1.4619 | 63.59 | 2 | 161.1 | 1.4 | 73.7 | 6.0 |
| 1 6 −5 | 1.4604 | 63.67 | 2 | 135.9 | 1.0 | 61.7 | 4.2 |
| −1 6 2 | 1.4539 | 63.99 | 2 | 152.2 | 1.3 | 68.1 | 5.0 |
| 1 −6 5 | 1.4185 | 65.78 | 2 | 129.0 | 0.9 | 66.2 | 4.6 |
| 1 6 2 | 1.4106 | 66.20 | 2 | 126.5 | 0.8 | 68.4 | 4.9 |
| 1 6 −6 | 1.4041 | 66.54 | 2 | 209.0 | 2.2 | 118.6 | 14.5 |
| 2 0 −9 | 1.4016 | 66.68 | 2 | 153.1 | 1.2 | 98.2 | 9.9 |
| −1 6 3 | 1.3963 | 66.96 | 2 | 200.6 | 2.0 | 115.5 | 13.6 |
| 0 0 10 | 1.3606 | 68.96 | 2 | 95.6 | 0.4 | 39.9 | 1.6 |
| 1 −6 6 | 1.3563 | 69.21 | 2 | 119.3 | 0.7 | 83.6 | 6.8 |
| 1 6 3 | 1.3477 | 69.72 | 2 | 110.3 | 0.6 | 79.0 | 6.0 |
| 2 −2 8 | 1.3463 | 69.80 | 2 | 57.9 | 0.2 | 54.5 | 2.9 |

### Limits

As a test, six supercells were drawn from the harmonic phonons' own distribution of displacements, with zero-point motion. This is the rms force that the harmonic constants miss in them, as a share of the whole, at the first of 100, 300 and 600 K where it passes 40%. A large share need not shift an element's mean frequency much.

| T (K) | All atoms of S5 | F | V | Co |
| --- | --- | --- | --- | --- |
| 600 | 50% | 51% | 42% | 50% |

Texture, absorption, anomalous scattering and diffuse scattering are left out. The neutron pattern is the nuclei's alone, with no magnetic lines. In S5 50% of the rms force at 600 K isn't harmonic, so its values at that temperature and above are rough. No separate long-range electric term is added to the phonons, so the splitting of longitudinal from transverse optical modes is missing at Γ and rough near it. Fluorescence from Co would raise the background at this wavelength (copper Kα₁).



Further known sources of error: the form of the fit or interpolation.

## Local structure and the atoms' vibrations of polymorph S5

The phonons here are calculated in the learned interatomic potential that was used for the structure search.

Total scattering and X-ray absorption fine structure see distances between atoms, blurred by vibration. Neighbours tend to move together, so the blur is less than their separate motions would give. For two atoms joined by the unit vector d, the mean square relative displacement is σ² = d·U₁·d + d·U₂·d − 2⟨(d·u₁)(d·u₂)⟩, where U is an atom's own mean square displacement and the last term is summed over all the phonons with their phases.

### Polymorph S5

The phonons are the learned potential's, from a supercell of 416 atoms and a mesh of 12×6×4 wave vectors. Distances are those of its static structure, with no thermal expansion.

#### Near contacts

Each row is a set of contacts that symmetry makes equal, in the first shell of its two elements. Two elements are listed if their shortest distance is within 1.25 times the larger of their nearest-neighbour distances. A shell ends at the widest gap in their distances that begins within 1.35 times the shortest. σ² is in Å². The last column is the share of the two atoms' separate motion at 300 K that their moving together removes.

| Pair | Length (Å) | In the primitive cell | σ² at 20 K | σ² at 100 K | σ² at 200 K | σ² at 300 K | σ² at 450 K | σ² at 600 K | Correlation |
| --- | --- | --- | --- | --- | --- | --- | --- | --- | --- |
| V–F | 1.692 | 1 | 0.0016 | 0.0016 | 0.0016 | 0.0016 | 0.0019 | 0.0021 | 96% |
| V–F | 1.693 | 1 | 0.0016 | 0.0016 | 0.0016 | 0.0016 | 0.0019 | 0.0022 | 96% |
| V–F | 1.694 | 1 | 0.0016 | 0.0016 | 0.0016 | 0.0017 | 0.0019 | 0.0022 | 96% |
| V–F | 1.696 | 1 | 0.0016 | 0.0016 | 0.0016 | 0.0017 | 0.0019 | 0.0022 | 95% |
| V–F | 1.720 | 1 | 0.0016 | 0.0016 | 0.0017 | 0.0018 | 0.0020 | 0.0023 | 96% |
| V–F | 1.724 | 1 | 0.0016 | 0.0016 | 0.0017 | 0.0018 | 0.0020 | 0.0024 | 96% |
| V–F | 1.725 | 1 | 0.0016 | 0.0017 | 0.0017 | 0.0018 | 0.0020 | 0.0024 | 96% |
| V–F | 1.726 | 1 | 0.0017 | 0.0017 | 0.0017 | 0.0018 | 0.0020 | 0.0024 | 96% |
| V–F | 1.961 | 1 | 0.0031 | 0.0033 | 0.0040 | 0.0050 | 0.0067 | 0.0086 | 84% |
| V–F | 1.967 | 1 | 0.0032 | 0.0034 | 0.0041 | 0.0052 | 0.0070 | 0.0090 | 87% |
| V–F | 1.972 | 1 | 0.0032 | 0.0034 | 0.0041 | 0.0052 | 0.0071 | 0.0091 | 86% |
| V–F | 1.979 | 1 | 0.0032 | 0.0034 | 0.0042 | 0.0054 | 0.0073 | 0.0094 | 84% |
| Co–F | 1.708 | 1 | 0.0016 | 0.0016 | 0.0016 | 0.0017 | 0.0020 | 0.0023 | 95% |
| Co–F | 1.709 | 1 | 0.0016 | 0.0016 | 0.0016 | 0.0017 | 0.0020 | 0.0023 | 95% |
| Co–F | 1.839 | 1 | 0.0025 | 0.0025 | 0.0028 | 0.0034 | 0.0044 | 0.0055 | 78% |
| Co–F | 1.841 | 1 | 0.0025 | 0.0026 | 0.0029 | 0.0035 | 0.0045 | 0.0057 | 80% |
| Co–F | 1.841 | 1 | 0.0025 | 0.0025 | 0.0028 | 0.0033 | 0.0043 | 0.0054 | 81% |
| Co–F | 1.842 | 1 | 0.0025 | 0.0025 | 0.0028 | 0.0033 | 0.0043 | 0.0054 | 79% |
| Co–F | 1.843 | 1 | 0.0026 | 0.0027 | 0.0031 | 0.0038 | 0.0050 | 0.0063 | 85% |
| Co–F | 1.844 | 1 | 0.0025 | 0.0025 | 0.0028 | 0.0034 | 0.0044 | 0.0055 | 81% |
| Co–F | 1.845 | 1 | 0.0025 | 0.0025 | 0.0028 | 0.0034 | 0.0044 | 0.0055 | 78% |
| Co–F | 1.848 | 1 | 0.0027 | 0.0029 | 0.0034 | 0.0041 | 0.0055 | 0.0070 | 85% |
| Co–F | 1.854 | 1 | 0.0025 | 0.0026 | 0.0030 | 0.0035 | 0.0046 | 0.0058 | 77% |
| Co–F | 1.856 | 1 | 0.0026 | 0.0027 | 0.0030 | 0.0036 | 0.0048 | 0.0060 | 79% |
| Co–F | 1.859 | 1 | 0.0026 | 0.0027 | 0.0030 | 0.0036 | 0.0048 | 0.0060 | 86% |
| Co–F | 1.865 | 1 | 0.0026 | 0.0027 | 0.0032 | 0.0039 | 0.0051 | 0.0064 | 87% |
| Co–F | 1.867 | 1 | 0.0025 | 0.0026 | 0.0029 | 0.0035 | 0.0045 | 0.0057 | 77% |
| Co–F | 1.869 | 1 | 0.0025 | 0.0026 | 0.0029 | 0.0034 | 0.0044 | 0.0056 | 79% |
| Co–F | 1.876 | 1 | 0.0030 | 0.0033 | 0.0041 | 0.0052 | 0.0070 | 0.0091 | 82% |
| Co–F | 1.877 | 1 | 0.0030 | 0.0033 | 0.0040 | 0.0051 | 0.0070 | 0.0090 | 80% |
| Co–F | 1.886 | 1 | 0.0027 | 0.0028 | 0.0032 | 0.0038 | 0.0051 | 0.0064 | 75% |
| Co–F | 1.891 | 1 | 0.0027 | 0.0027 | 0.0031 | 0.0038 | 0.0050 | 0.0063 | 74% |
| Co–F | 1.894 | 1 | 0.0032 | 0.0034 | 0.0043 | 0.0056 | 0.0076 | 0.0098 | 81% |
| Co–F | 1.897 | 1 | 0.0027 | 0.0028 | 0.0032 | 0.0040 | 0.0052 | 0.0066 | 85% |
| Co–F | 1.899 | 1 | 0.0032 | 0.0034 | 0.0044 | 0.0056 | 0.0077 | 0.0099 | 79% |
| Co–F | 1.899 | 1 | 0.0025 | 0.0026 | 0.0029 | 0.0034 | 0.0044 | 0.0055 | 86% |
| Co–F | 1.900 | 1 | 0.0025 | 0.0026 | 0.0029 | 0.0034 | 0.0044 | 0.0055 | 86% |
| Co–F | 1.901 | 1 | 0.0029 | 0.0030 | 0.0036 | 0.0044 | 0.0059 | 0.0075 | 74% |
| Co–F | 1.902 | 1 | 0.0027 | 0.0028 | 0.0033 | 0.0040 | 0.0053 | 0.0068 | 87% |
| Co–F | 1.903 | 1 | 0.0029 | 0.0030 | 0.0035 | 0.0043 | 0.0058 | 0.0074 | 73% |
| Co–F | 1.908 | 1 | 0.0029 | 0.0030 | 0.0036 | 0.0044 | 0.0059 | 0.0075 | 72% |
| Co–F | 1.911 | 1 | 0.0028 | 0.0029 | 0.0035 | 0.0043 | 0.0057 | 0.0072 | 84% |
| Co–F | 1.911 | 1 | 0.0029 | 0.0031 | 0.0036 | 0.0045 | 0.0060 | 0.0076 | 74% |
| Co–F | 1.912 | 1 | 0.0029 | 0.0030 | 0.0035 | 0.0044 | 0.0058 | 0.0075 | 73% |
| Co–F | 1.914 | 1 | 0.0028 | 0.0030 | 0.0035 | 0.0043 | 0.0058 | 0.0073 | 87% |
| Co–F | 1.915 | 1 | 0.0029 | 0.0030 | 0.0036 | 0.0045 | 0.0060 | 0.0077 | 75% |
| Co–F | 1.923 | 1 | 0.0028 | 0.0029 | 0.0034 | 0.0041 | 0.0054 | 0.0069 | 74% |
| Co–F | 1.923 | 1 | 0.0028 | 0.0029 | 0.0034 | 0.0041 | 0.0055 | 0.0070 | 75% |
| Co–F | 1.925 | 1 | 0.0027 | 0.0027 | 0.0031 | 0.0038 | 0.0050 | 0.0063 | 85% |
| Co–F | 1.926 | 1 | 0.0030 | 0.0032 | 0.0038 | 0.0048 | 0.0065 | 0.0084 | 71% |
| Co–F | 1.927 | 1 | 0.0033 | 0.0035 | 0.0044 | 0.0056 | 0.0077 | 0.0100 | 79% |
| Co–F | 1.928 | 1 | 0.0029 | 0.0030 | 0.0035 | 0.0044 | 0.0059 | 0.0075 | 74% |
| Co–F | 1.929 | 1 | 0.0030 | 0.0032 | 0.0039 | 0.0049 | 0.0067 | 0.0086 | 70% |
| Co–F | 1.930 | 1 | 0.0027 | 0.0028 | 0.0032 | 0.0039 | 0.0051 | 0.0065 | 83% |
| Co–F | 1.931 | 1 | 0.0029 | 0.0030 | 0.0036 | 0.0044 | 0.0059 | 0.0075 | 71% |
| Co–F | 1.932 | 1 | 0.0028 | 0.0029 | 0.0034 | 0.0042 | 0.0056 | 0.0071 | 83% |
| Co–F | 1.933 | 1 | 0.0029 | 0.0030 | 0.0035 | 0.0043 | 0.0058 | 0.0074 | 71% |
| Co–F | 1.934 | 1 | 0.0029 | 0.0030 | 0.0035 | 0.0043 | 0.0058 | 0.0074 | 74% |
| Co–F | 1.934 | 1 | 0.0029 | 0.0030 | 0.0035 | 0.0044 | 0.0059 | 0.0075 | 71% |
| Co–F | 1.935 | 1 | 0.0029 | 0.0030 | 0.0035 | 0.0044 | 0.0059 | 0.0075 | 73% |
| Co–F | 1.937 | 1 | 0.0033 | 0.0036 | 0.0046 | 0.0059 | 0.0082 | 0.0106 | 81% |
| Co–F | 1.937 | 1 | 0.0029 | 0.0030 | 0.0034 | 0.0042 | 0.0056 | 0.0071 | 82% |
| Co–F | 1.960 | 1 | 0.0033 | 0.0036 | 0.0044 | 0.0057 | 0.0078 | 0.0100 | 73% |
| Co–F | 1.963 | 1 | 0.0033 | 0.0036 | 0.0045 | 0.0058 | 0.0079 | 0.0102 | 74% |
| Co–F | 1.972 | 1 | 0.0033 | 0.0035 | 0.0044 | 0.0057 | 0.0078 | 0.0100 | 65% |
| Co–F | 1.976 | 1 | 0.0033 | 0.0035 | 0.0044 | 0.0057 | 0.0078 | 0.0100 | 66% |
| Co–F | 1.980 | 1 | 0.0035 | 0.0039 | 0.0050 | 0.0065 | 0.0090 | 0.0117 | 78% |
| Co–F | 1.981 | 1 | 0.0033 | 0.0036 | 0.0047 | 0.0061 | 0.0084 | 0.0108 | 63% |
| Co–F | 1.985 | 1 | 0.0035 | 0.0038 | 0.0048 | 0.0063 | 0.0087 | 0.0112 | 77% |
| Co–F | 1.993 | 1 | 0.0033 | 0.0037 | 0.0047 | 0.0060 | 0.0083 | 0.0107 | 66% |

Where a shell is narrow, a measurement sees its thermal σ² and the static variance of its lengths added together. By kind, and split at any gap of over 0.2 Å, these are:

| Pair | Contacts in the primitive cell | Mean length (Å) | Static variance (Å²) | Thermal σ² at 20 K (Å²) | At 300 K | Range of lengths (Å) | Range of σ² at 300 K |
| --- | --- | --- | --- | --- | --- | --- | --- |
| V–F from 1.69 Å | 8 | 1.709 | 0.0002 | 0.0016 | 0.0017 | 1.692 to 1.726 | 0.0016 to 0.0018 |
| V–F from 1.96 Å | 4 | 1.970 | 0.0000 | 0.0032 | 0.0052 | 1.961 to 1.979 | 0.0050 to 0.0054 |
| Co–F | 58 | 1.900 | 0.0030 | 0.0028 | 0.0043 | 1.708 to 1.993 | 0.0017 to 0.0065 |

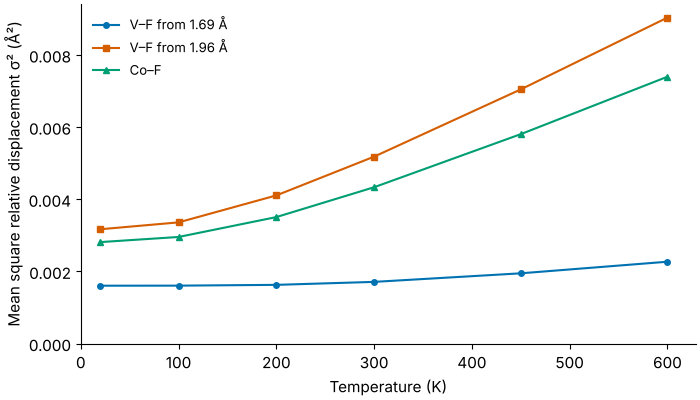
The mean σ² of each kind of near contact in S5. A stiff bond has a small value that rises slowly.

#### Pair distribution

Every pair within 13.5 Å adds a Gaussian of variance σ² at its distance. With ρᵢⱼ(r) the pairs of two elements per Å and per atom, each counted from both of its atoms, ρ the atoms per Å³ and w an element's weight, G(r) = Σ wᵢ·wⱼ·ρᵢⱼ(r)/(⟨w⟩²·r) − 4πr·ρ. Here ρ = 1/13.340. For X-rays w is taken as the atomic number, and for neutrons it is the natural element's scattering length in pymatgen's table. That length is negative for V, whose pairs with the other elements give negative peaks. At 300 K, in 1/Å²:

| r (Å) | X-rays | neutrons |
| --- | --- | --- |
| 1.20 | −1.13 | −1.13 |
| 1.30 | −1.22 | −1.22 |
| 1.40 | −1.32 | −1.32 |
| 1.50 | −1.41 | −1.41 |
| 1.60 | −1.39 | −1.50 |
| 1.70 | 1.18 | −1.41 |
| 1.80 | 2.22 | −0.17 |
| 1.90 | 6.88 | 1.70 |
| 2.00 | 2.31 | −0.35 |
| 2.10 | −1.37 | −1.77 |
| 2.20 | −1.94 | −1.99 |
| 2.30 | −1.95 | −1.80 |
| 2.40 | −1.62 | −0.62 |
| 2.50 | −0.77 | 2.09 |
| 2.60 | 0.22 | 5.18 |
| 2.70 | 0.51 | 6.23 |
| 2.80 | −0.32 | 4.03 |
| 2.90 | −1.39 | 1.11 |
| 3.00 | −1.91 | −0.43 |
| 3.10 | −1.85 | −1.08 |
| 3.20 | −1.89 | −1.56 |
| 3.30 | −1.89 | −1.81 |
| 3.40 | −0.77 | −1.55 |
| 3.50 | 2.84 | −1.15 |
| 3.60 | 6.49 | −0.34 |
| 3.70 | 3.87 | 0.16 |
| 3.80 | 1.01 | 0.24 |
| 3.90 | −0.51 | −0.34 |
| 4.00 | −1.67 | −1.32 |
| 4.10 | −1.95 | −1.64 |
| 4.20 | −1.42 | −1.46 |
| 4.30 | −0.38 | −0.91 |
| 4.40 | 0.82 | −0.12 |
| 4.50 | 1.53 | 0.55 |
| 4.60 | 1.21 | 0.83 |
| 4.70 | 0.47 | 0.96 |
| 4.80 | 0.31 | 1.27 |
| 4.90 | 0.25 | 1.63 |
| 5.00 | 0.14 | 1.85 |
| 5.10 | 0.32 | 1.93 |
| 5.20 | 0.90 | 2.05 |
| 5.30 | 1.73 | 2.04 |
| 5.40 | 1.62 | 1.29 |
| 5.50 | 0.40 | −0.21 |
| 5.60 | −0.58 | −1.36 |
| 5.70 | −0.98 | −1.84 |
| 5.80 | −1.12 | −2.01 |
| 5.90 | −0.99 | −1.90 |
| 6.00 | −0.82 | −1.52 |
| 6.10 | −0.78 | −1.04 |
| 6.20 | −0.79 | −0.61 |
| 6.30 | −0.73 | −0.34 |
| 6.40 | −0.56 | −0.23 |
| 6.50 | −0.47 | −0.24 |
| 6.60 | −0.46 | −0.20 |
| 6.70 | −0.24 | 0.04 |
| 6.80 | −0.02 | 0.27 |
| 6.90 | 0.09 | 0.42 |
| 7.00 | 0.48 | 0.78 |
| 7.10 | 1.41 | 1.42 |
| 7.20 | 1.44 | 1.77 |
| 7.30 | 0.15 | 1.57 |
| 7.40 | −0.74 | 1.22 |
| 7.50 | −0.93 | 0.81 |
| 7.60 | −0.31 | 0.29 |
| 7.70 | 0.56 | −0.32 |
| 7.80 | 0.58 | −0.88 |
| 7.90 | 0.27 | −1.18 |
| 8.00 | 0.09 | −1.39 |

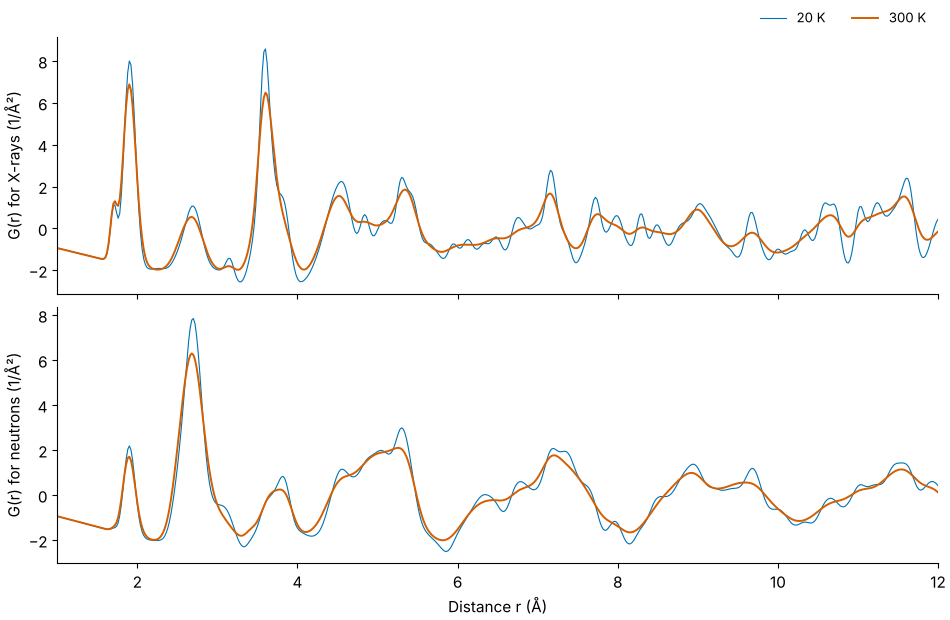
The reduced pair distribution function of S5 at 20 and 300 K, weighted for X-rays and for neutrons. The peaks' widths come from harmonic vibration alone, with no instrument's blur.

#### Kinetic energies and isotopes

An atom's kinetic energy K is half of its share of every mode's energy, and its mean force constant is its mass times its mean square angular frequency. K exceeds the classical 3kT/2 by an amount that, when hot, goes as the force constant over the mass, so among one element's sites the stiffest draws the heavy isotopes most. Modes too soft to count elsewhere are given their classical energy here. For a nominal isotope one unit heavier than the element's mean mass m, whether or not it has one, ln β = (K/kT − 3/2)/(m + 1), to first order in the mass. For the first site below at 300 K that is (46.324/25.852 − 1.5)/(19.00 + 1) = 14.60×10⁻³. Between two phases at equilibrium the difference of their 1000 ln β is the vibrational part of the fractionation, per thousand. In the heaviest elements the nucleus's size matters more.

| Element | Atoms | Nearest neighbour (Å) | K at 20 K (meV) | K at 300 K | K at 600 K | Force constant (N/m) | 1000 ln β at 300 K | At 600 K |
| --- | --- | --- | --- | --- | --- | --- | --- | --- |
| F | 1 | 1.903 | 27.461 | 46.324 | 81.531 | 122 | 14.60 | 3.84 |
| F | 1 | 1.867 | 29.205 | 47.263 | 82.051 | 138 | 16.41 | 4.35 |
| F | 1 | 1.876 | 26.848 | 46.002 | 81.355 | 117 | 13.97 | 3.67 |
| F | 1 | 1.839 | 28.977 | 47.330 | 82.110 | 140 | 16.54 | 4.40 |
| F | 1 | 1.844 | 29.247 | 47.355 | 82.115 | 140 | 16.59 | 4.41 |
| F | 1 | 1.724 | 30.156 | 49.640 | 83.575 | 189 | 21.01 | 5.82 |
| F | 1 | 1.693 | 30.417 | 50.278 | 84.014 | 204 | 22.24 | 6.25 |
| F | 1 | 1.911 | 29.231 | 47.260 | 82.034 | 138 | 16.41 | 4.33 |
| F | 1 | 1.899 | 27.293 | 46.156 | 81.441 | 119 | 14.27 | 3.76 |
| F | 1 | 1.900 | 28.729 | 47.099 | 81.956 | 135 | 16.09 | 4.26 |
| F | 1 | 1.901 | 27.405 | 46.296 | 81.516 | 122 | 14.54 | 3.83 |
| F | 1 | 1.709 | 26.289 | 48.307 | 82.881 | 168 | 18.43 | 5.15 |
| F | 1 | 1.886 | 29.436 | 47.346 | 82.089 | 139 | 16.57 | 4.38 |
| F | 1 | 1.854 | 29.739 | 47.574 | 82.226 | 144 | 17.01 | 4.52 |
| F | 1 | 1.841 | 28.927 | 47.309 | 82.099 | 140 | 16.50 | 4.39 |
| F | 1 | 1.692 | 30.282 | 50.283 | 84.023 | 204 | 22.25 | 6.25 |
| F | 1 | 1.914 | 29.090 | 47.158 | 81.975 | 136 | 16.21 | 4.27 |
| F | 1 | 1.720 | 30.615 | 49.841 | 83.693 | 193 | 21.40 | 5.94 |
| F | 1 | 1.894 | 27.283 | 46.143 | 81.434 | 119 | 14.25 | 3.75 |
| F | 1 | 1.899 | 28.726 | 47.075 | 81.942 | 135 | 16.05 | 4.24 |
| F | 1 | 1.972 | 28.484 | 46.471 | 81.583 | 123 | 14.88 | 3.89 |
| F | 1 | 1.891 | 29.461 | 47.347 | 82.089 | 139 | 16.57 | 4.38 |
| F | 1 | 1.859 | 31.725 | 48.323 | 82.599 | 155 | 18.46 | 4.88 |
| F | 1 | 1.842 | 29.035 | 47.297 | 82.087 | 140 | 16.48 | 4.38 |
| F | 1 | 1.856 | 29.618 | 47.505 | 82.188 | 143 | 16.88 | 4.48 |
| F | 1 | 1.696 | 30.471 | 50.189 | 83.952 | 202 | 22.07 | 6.19 |
| F | 1 | 1.694 | 30.749 | 50.285 | 84.010 | 204 | 22.26 | 6.24 |
| F | 1 | 1.726 | 30.127 | 49.603 | 83.551 | 188 | 20.94 | 5.80 |
| F | 1 | 1.848 | 28.026 | 46.529 | 81.645 | 126 | 14.99 | 3.95 |
| F | 1 | 1.877 | 26.906 | 46.030 | 81.370 | 117 | 14.03 | 3.69 |
| F | 1 | 1.976 | 28.577 | 46.462 | 81.575 | 123 | 14.86 | 3.89 |
| F | 1 | 1.865 | 31.571 | 48.234 | 82.549 | 153 | 18.29 | 4.83 |
| F | 1 | 1.869 | 29.292 | 47.315 | 82.080 | 139 | 16.51 | 4.38 |
| F | 1 | 1.845 | 29.160 | 47.311 | 82.090 | 140 | 16.50 | 4.38 |
| F | 1 | 1.841 | 29.033 | 47.283 | 82.078 | 139 | 16.45 | 4.37 |
| F | 1 | 1.725 | 30.256 | 49.657 | 83.582 | 189 | 21.04 | 5.83 |
| F | 1 | 1.897 | 28.995 | 47.216 | 82.017 | 137 | 16.32 | 4.31 |
| F | 1 | 1.902 | 29.046 | 47.247 | 82.033 | 138 | 16.38 | 4.33 |
| F | 1 | 1.843 | 28.151 | 46.605 | 81.688 | 127 | 15.14 | 4.00 |
| F | 1 | 1.708 | 26.067 | 48.248 | 82.850 | 167 | 18.32 | 5.12 |
| V | 1 | 1.692 | 36.892 | 54.316 | 86.358 | 748 | 11.57 | 3.28 |
| V | 1 | 1.694 | 36.804 | 54.242 | 86.314 | 744 | 11.52 | 3.26 |
| Co | 1 | 1.848 | 25.989 | 45.804 | 81.250 | 352 | 4.53 | 1.19 |
| Co | 1 | 1.839 | 25.561 | 45.519 | 81.090 | 336 | 4.35 | 1.14 |
| Co | 1 | 1.709 | 24.870 | 46.100 | 81.492 | 378 | 4.73 | 1.27 |
| Co | 1 | 1.876 | 25.426 | 45.370 | 80.999 | 327 | 4.25 | 1.11 |
| Co | 1 | 1.841 | 25.627 | 45.543 | 81.103 | 337 | 4.37 | 1.14 |
| Co | 1 | 1.877 | 25.466 | 45.390 | 81.010 | 328 | 4.27 | 1.11 |
| Co | 1 | 1.842 | 25.393 | 45.467 | 81.064 | 334 | 4.32 | 1.13 |
| Co | 1 | 1.708 | 24.817 | 46.132 | 81.511 | 380 | 4.75 | 1.28 |
| Co | 1 | 1.843 | 25.968 | 45.809 | 81.254 | 352 | 4.54 | 1.19 |
| Co | 1 | 1.841 | 25.414 | 45.479 | 81.071 | 334 | 4.33 | 1.13 |

### Limits

As a test, six supercells were drawn from the harmonic phonons' own distribution of displacements, with zero-point motion. This is the rms force that the harmonic constants miss in them, as a share of the whole, at the first of 100, 300 and 600 K where it passes 40%. A large share need not shift an element's mean frequency much.

| T (K) | All atoms of S5 | F | V | Co |
| --- | --- | --- | --- | --- |
| 600 | 50% | 51% | 42% | 50% |

The motion is harmonic, so the peaks are symmetric. These values have no error bar of their own. The potential has no spins, so magnetic order, its heat capacity and its coupling to the lattice are left out. In S5 50% of the rms force at 600 K isn't harmonic, so its values at that temperature and above are rough. No separate long-range electric term is added to the phonons, so the splitting of longitudinal from transverse optical modes is missing at Γ and rough near it.
